# Simulated properties of Rb2Sr2AsN, polymorph S8

The nominal charges in Rb2Sr2AsN are Rb +1, Sr +2, As -3 and N -3. A structure search gave the polymorphs and their orderings their names. “The learned potential” is the interatomic potential of that search. These logs supplement a report on the compound, whose other calculations supply the inputs that aren't derived here.

S8, an ordered state, as relaxed in r²SCAN+rVV10 with no U, in fractional coordinates:
P1; a 7.525, b 14.896, c 17.335, α 94.2, β 97.6, γ 90.9
Rb 0.705 0.467 0.893
Rb 0.863 0.004 0.250
Rb 0.154 0.006 0.760
Rb 0.294 0.774 0.235
Rb 0.711 0.685 0.758
Rb 0.774 0.746 0.104
Rb 0.147 0.477 0.756
Rb 0.304 0.004 0.121
Rb 0.713 0.975 0.900
Rb 0.872 0.493 0.234
Rb 0.228 0.746 0.895
Rb 0.307 0.270 0.254
Rb 0.704 0.220 0.763
Rb 0.777 0.238 0.112
Rb 0.234 0.242 0.938
Rb 0.309 0.513 0.102
Sr 0.628 0.897 0.400
Sr 0.897 0.314 0.577
Sr 0.111 0.157 0.420
Sr 0.379 0.564 0.604
Sr 0.625 0.138 0.388
Sr 0.902 0.555 0.566
Sr 0.091 0.915 0.432
Sr 0.358 0.317 0.593
Sr 0.640 0.406 0.394
Sr 0.889 0.840 0.613
Sr 0.128 0.645 0.399
Sr 0.365 0.075 0.582
Sr 0.654 0.637 0.372
Sr 0.890 0.070 0.567
Sr 0.125 0.415 0.420
Sr 0.367 0.844 0.633
As 0.321 0.009 0.318
As 0.678 0.445 0.692
As 0.872 0.774 0.298
As 0.139 0.698 0.698
As 0.538 0.730 0.515
As 0.337 0.512 0.295
As 0.669 0.990 0.705
As 0.861 0.269 0.306
N 0.846 0.024 0.425
N 0.148 0.442 0.566
N 0.607 0.207 0.532
N 0.427 0.284 0.440
N 0.887 0.534 0.418
N 0.132 0.943 0.580
N 0.576 0.277 0.488
N 0.126 0.191 0.566
Rb has 0 to 5 As/N at 3.06–4.15 Å (uncounted ones from 3.97); Sr has 3 to 6 As/N at 2.45–3.42 Å (uncounted ones from 3.01); N–N contacts of 1.32–1.33 Å.
By those neighbours, the Rb polyhedra share corners and edges with one another and form isolated groups, chains and sheets; the Sr polyhedra share corners, edges and faces with one another and form sheets. All the bonds between cations and anions together form isolated groups and sheets.

A calculation below may use another cell or other axes, or relax the structure again.

## Charges and bonding of Rb2Sr2AsN in polymorph S8

It is one ordered structure, in space group P1.

Bader's analysis divides space at the surfaces across which the electron density has no gradient, so that each nucleus has a basin. The basins were found in the density of all electrons, rebuilt from the projector-augmented waves, with the weights of Yu and Trinkle in critic2. The smooth valence density was then added up in them, since a grid can't resolve the cusps at the nuclei.

The cell has 48 atoms, and these vectors in Å, which fix the axes x, y and z and all fractional coordinates: a₁ = (7.5254, 0.0142, -0.0027); a₂ = (-0.2646, 14.8937, 0.0066); a₃ = (-2.2692, -1.3212, 17.1348). The density is that of r²SCAN+rVV10 in VASP at 600 eV, on a 5×3×2 mesh of k-points, and is tabulated on a grid of 108×216×250 points.

```
       N       E                     dE             d eps       ncg     rms          rms(c)
DAV:   1    -0.784906149300E+03   -0.78491E+03   -0.13938E+01  9776   0.106E+01    0.558E+01
DAV:   2    -0.784817531374E+03    0.88618E-01   -0.89116E-01 13168   0.297E+00    0.309E+01
DAV:   3    -0.784824011164E+03   -0.64798E-02   -0.52674E-01 15600   0.145E+00    0.190E+01
DAV:   4    -0.784821296894E+03    0.27143E-02   -0.80885E-02 14512   0.761E-01    0.115E+01
DAV:   5    -0.784827506364E+03   -0.62095E-02   -0.50414E-02 11784   0.556E-01    0.619E+00
DAV:   6    -0.784825095968E+03    0.24104E-02   -0.16406E-02 14992   0.354E-01    0.121E+00
DAV:   7    -0.784825533178E+03   -0.43721E-03   -0.44633E-03 13728   0.133E-01    0.200E+00
DAV:   8    -0.784825374823E+03    0.15835E-03   -0.12450E-03 13576   0.927E-02    0.757E-01
DAV:   9    -0.784825399758E+03   -0.24935E-04   -0.30059E-04  9016   0.374E-02    0.319E-01
DAV:  10    -0.784825406856E+03   -0.70980E-05   -0.48649E-05  8160   0.211E-02
   1 F= -.78482541E+03 E0= -.78480297E+03  d E =-.448715E-01
```

This is critic2's table, with the atoms in order of atomic number. Volumes are in bohr³, each of 0.14818 Å³. The last column has the valence electrons in each basin, and the columns cp, ncp and mult, which label the sites, aren't used. Nor are Pop and Lap, the sums of the whole density and its Laplacian, which the cusps spoil.

```
* Integrated atomic properties
# Integrable properties 1 to 4
# Id   cp   ncp   Name  Z   mult     Volume            Pop             Lap          electrons
  1    1    1      N    7   --   1.46298465E+02  8.91308284E+00 -1.00983040E+00  6.92984271E+00
  2    2    2      N    7   --   1.55941898E+02  8.93406349E+00  1.14052931E-01  6.95572646E+00
  3    3    3      N    7   --   1.25145869E+02  7.96370461E+00 -1.49996478E-01  5.97353288E+00
  4    4    4      N    7   --   1.18698656E+02  7.96447516E+00 -3.88025989E-01  5.94830769E+00
  5    5    5      N    7   --   1.52058324E+02  8.94876937E+00  1.98310404E-01  6.96453311E+00
  6    6    6      N    7   --   1.59712600E+02  9.00623852E+00 -3.81942391E-01  6.97789830E+00
  7    7    7      N    7   --   7.57319581E+01  7.46562151E+00  9.87381012E-03  5.44478395E+00
  8    8    8      N    7   --   2.19644291E+02  8.97456891E+00 -1.42399785E+00  7.00394100E+00
  9    9    9      As   33  --   3.74545062E+02  3.36306319E+01 -1.64705236E-01  1.70137189E+01
  10   10   10     As   33  --   4.04804509E+02  3.72309814E+01  2.28546458E-01  1.70278543E+01
  11   11   11     As   33  --   3.88579258E+02  3.38310509E+01  1.49110884E-01  1.70144701E+01
  12   12   12     As   33  --   4.06742416E+02  3.39157004E+01  1.34558254E+00  1.70338998E+01
  13   13   13     As   33  --   3.80551650E+02  3.38308223E+01 -4.22004766E-01  1.70872007E+01
  14   14   14     As   33  --   3.86619178E+02  3.35131399E+01 -1.29700072E-01  1.70139072E+01
  15   15   15     As   33  --   4.26003403E+02  3.63395583E+01 -1.96606221E-01  1.70475895E+01
  16   16   16     As   33  --   3.71883438E+02  3.41354226E+01 -8.31408950E-02  1.69919610E+01
  17   17   17     Rb   37  --   4.72414822E+02  4.32578804E+01  7.42581216E-01  8.70620094E+00
  18   18   18     Rb   37  --   2.46602459E+02  3.50425422E+01 -3.43741027E-01  8.33717460E+00
  19   19   19     Rb   37  --   2.79123105E+02  3.52894717E+01  3.47324358E-01  8.35944789E+00
  20   20   20     Rb   37  --   2.60251549E+02  3.60743598E+01 -7.46907105E-02  8.34408425E+00
  21   21   21     Rb   37  --   2.64921817E+02  3.52015809E+01 -7.38942480E-01  8.34008387E+00
  22   22   22     Rb   37  --   5.22180262E+02  3.60810411E+01  3.38671020E-02  8.78119739E+00
  23   23   23     Rb   37  --   2.67342427E+02  4.33769758E+01 -1.81799427E+00  8.35398221E+00
  24   24   24     Rb   37  --   4.60008827E+02  3.56627721E+01  2.22429105E-01  8.67109767E+00
  25   25   25     Rb   37  --   4.18097342E+02  3.63345609E+01  6.24553751E-01  8.56845324E+00
  26   26   26     Rb   37  --   2.52455331E+02  3.48185221E+01  2.38841133E-01  8.33468527E+00
  27   27   27     Rb   37  --   5.56270333E+02  3.54890828E+01  2.56762128E-01  8.84043330E+00
  28   28   28     Rb   37  --   2.45420148E+02  3.48064001E+01 -3.24953175E-01  8.31184296E+00
  29   29   29     Rb   37  --   2.93764359E+02  3.48882307E+01  2.72058414E-01  8.38098550E+00
  30   30   30     Rb   37  --   3.71828239E+02  3.55280638E+01  6.60760469E-02  8.50933865E+00
  31   31   31     Rb   37  --   9.49365415E+02  3.62154683E+01 -2.83449493E-01  9.72998815E+00
  32   32   32     Rb   37  --   4.08031187E+02  3.50152809E+01  1.19344510E-01  8.56294758E+00
  33   33   33     Sr   38  --   1.59833314E+02  3.87877168E+01  4.90390433E-02  8.68083725E+00
  34   34   34     Sr   38  --   1.49904580E+02  3.55722129E+01 -7.59074510E-02  8.61658068E+00
  35   35   35     Sr   38  --   1.40314760E+02  4.93248484E+01  1.09977834E+00  8.63402180E+00
  36   36   36     Sr   38  --   1.57495045E+02  3.94142105E+01 -7.66762994E-02  8.66653031E+00
  37   37   37     Sr   38  --   1.35479838E+02  3.53629471E+01  4.11117329E-01  8.63178120E+00
  38   38   38     Sr   38  --   1.52210105E+02  3.51345826E+01 -1.11659638E-01  8.64799687E+00
  39   39   39     Sr   38  --   1.52186020E+02  3.65947517E+01  5.99450860E-01  8.67980628E+00
  40   40   40     Sr   38  --   1.46050766E+02  3.50156378E+01  2.03696496E-01  8.61279364E+00
  41   41   41     Sr   38  --   1.46500450E+02  3.51311585E+01  9.61364449E-02  8.64308410E+00
  42   42   42     Sr   38  --   1.59052876E+02  3.58657793E+01 -1.99875522E-02  8.65888799E+00
  43   43   43     Sr   38  --   1.63846705E+02  3.54062066E+01  3.78827255E-02  8.67353221E+00
  44   44   44     Sr   38  --   1.57838272E+02  3.50391666E+01  3.30342162E-01  8.64055421E+00
  45   45   45     Sr   38  --   1.44670603E+02  3.50968425E+01 -3.74718235E-02  8.69306099E+00
  46   46   46     Sr   38  --   1.41932514E+02  4.38687679E+01  3.46144494E-01  8.64198906E+00
  47   47   47     Sr   38  --   1.40686798E+02  3.50376122E+01  6.35335349E-02  8.64238093E+00
  48   48   48     Sr   38  --   1.51234253E+02  3.51347994E+01  4.89879937E-02  8.67505363E+00
------------------------------------------------------------------------------------------------
  Sum                            1.29602755E+04  1.52346731E+03 -1.47133833E-11  4.64000002E+02
```

critic2 took 22.0 s, reading the grids included, with 16 threads (AMD EPYC).

The basins hold 464.000 of the cell's 464 valence electrons, and fill 1920.51 of its 1920.51 Å³. An atom's charge is the valence count that the calculation gives it, less the electrons N in its basin. Its radius is that of a sphere of the basin's volume.

| Site | Atoms | Fractional position | Valence | N | Charge (e) | Volume (Å³) | Radius (Å) |
| --- | --- | --- | --- | --- | --- | --- | --- |
| Rb1 | 1 | 0.705 0.467 0.893 | 9 | 8.706 | +0.294 | 70.00 | 2.56 |
| Rb2 | 1 | 0.863 0.004 0.250 | 9 | 8.337 | +0.663 | 36.54 | 2.06 |
| Rb3 | 1 | 0.154 0.006 0.760 | 9 | 8.359 | +0.641 | 41.36 | 2.15 |
| Rb4 | 1 | 0.294 0.774 0.235 | 9 | 8.344 | +0.656 | 38.57 | 2.10 |
| Rb5 | 1 | 0.711 0.685 0.758 | 9 | 8.340 | +0.660 | 39.26 | 2.11 |
| Rb6 | 1 | 0.774 0.746 0.104 | 9 | 8.781 | +0.219 | 77.38 | 2.64 |
| Rb7 | 1 | 0.147 0.477 0.756 | 9 | 8.354 | +0.646 | 39.62 | 2.11 |
| Rb8 | 1 | 0.304 0.004 0.121 | 9 | 8.671 | +0.329 | 68.17 | 2.53 |
| Rb9 | 1 | 0.713 0.975 0.900 | 9 | 8.569 | +0.431 | 61.96 | 2.45 |
| Rb10 | 1 | 0.872 0.493 0.234 | 9 | 8.335 | +0.665 | 37.41 | 2.07 |
| Rb11 | 1 | 0.228 0.746 0.895 | 9 | 8.840 | +0.160 | 82.43 | 2.70 |
| Rb12 | 1 | 0.307 0.270 0.254 | 9 | 8.312 | +0.688 | 36.37 | 2.06 |
| Rb13 | 1 | 0.704 0.220 0.763 | 9 | 8.381 | +0.619 | 43.53 | 2.18 |
| Rb14 | 1 | 0.777 0.238 0.112 | 9 | 8.509 | +0.491 | 55.10 | 2.36 |
| Rb15 | 1 | 0.234 0.242 0.938 | 9 | 9.730 | -0.730 | 140.68 | 3.23 |
| Rb16 | 1 | 0.309 0.513 0.102 | 9 | 8.563 | +0.437 | 60.46 | 2.43 |
| Sr1 | 1 | 0.628 0.897 0.400 | 10 | 8.681 | +1.319 | 23.68 | 1.78 |
| Sr2 | 1 | 0.897 0.314 0.577 | 10 | 8.617 | +1.383 | 22.21 | 1.74 |
| Sr3 | 1 | 0.111 0.157 0.420 | 10 | 8.634 | +1.366 | 20.79 | 1.71 |
| Sr4 | 1 | 0.379 0.564 0.604 | 10 | 8.666 | +1.334 | 23.34 | 1.77 |
| Sr5 | 1 | 0.625 0.138 0.388 | 10 | 8.632 | +1.368 | 20.08 | 1.69 |
| Sr6 | 1 | 0.902 0.555 0.566 | 10 | 8.648 | +1.352 | 22.56 | 1.75 |
| Sr7 | 1 | 0.091 0.915 0.432 | 10 | 8.680 | +1.320 | 22.55 | 1.75 |
| Sr8 | 1 | 0.358 0.317 0.593 | 10 | 8.613 | +1.387 | 21.64 | 1.73 |
| Sr9 | 1 | 0.640 0.406 0.394 | 10 | 8.643 | +1.357 | 21.71 | 1.73 |
| Sr10 | 1 | 0.889 0.840 0.613 | 10 | 8.659 | +1.341 | 23.57 | 1.78 |
| Sr11 | 1 | 0.128 0.645 0.399 | 10 | 8.674 | +1.326 | 24.28 | 1.80 |
| Sr12 | 1 | 0.365 0.075 0.582 | 10 | 8.641 | +1.359 | 23.39 | 1.77 |
| Sr13 | 1 | 0.654 0.637 0.372 | 10 | 8.693 | +1.307 | 21.44 | 1.72 |
| Sr14 | 1 | 0.890 0.070 0.567 | 10 | 8.642 | +1.358 | 21.03 | 1.71 |
| Sr15 | 1 | 0.125 0.415 0.420 | 10 | 8.642 | +1.358 | 20.85 | 1.71 |
| Sr16 | 1 | 0.367 0.844 0.633 | 10 | 8.675 | +1.325 | 22.41 | 1.75 |
| As1 | 1 | 0.321 0.009 0.318 | 15 | 17.014 | -2.014 | 55.50 | 2.37 |
| As2 | 1 | 0.678 0.445 0.692 | 15 | 17.028 | -2.028 | 59.99 | 2.43 |
| As3 | 1 | 0.872 0.774 0.298 | 15 | 17.015 | -2.015 | 57.58 | 2.40 |
| As4 | 1 | 0.139 0.698 0.698 | 15 | 17.034 | -2.034 | 60.27 | 2.43 |
| As5 | 1 | 0.538 0.730 0.515 | 15 | 17.087 | -2.087 | 56.39 | 2.38 |
| As6 | 1 | 0.337 0.512 0.295 | 15 | 17.014 | -2.014 | 57.29 | 2.39 |
| As7 | 1 | 0.669 0.990 0.705 | 15 | 17.048 | -2.048 | 63.13 | 2.47 |
| As8 | 1 | 0.861 0.269 0.306 | 15 | 16.992 | -1.992 | 55.11 | 2.36 |
| N1 | 1 | 0.846 0.024 0.425 | 5 | 6.930 | -1.930 | 21.68 | 1.73 |
| N2 | 1 | 0.148 0.442 0.566 | 5 | 6.956 | -1.956 | 23.11 | 1.77 |
| N3 | 1 | 0.607 0.207 0.532 | 5 | 5.973 | -0.973 | 18.54 | 1.64 |
| N4 | 1 | 0.427 0.284 0.440 | 5 | 5.948 | -0.948 | 17.59 | 1.61 |
| N5 | 1 | 0.887 0.534 0.418 | 5 | 6.965 | -1.965 | 22.53 | 1.75 |
| N6 | 1 | 0.132 0.943 0.580 | 5 | 6.978 | -1.978 | 23.67 | 1.78 |
| N7 | 1 | 0.576 0.277 0.488 | 5 | 5.445 | -0.445 | 11.22 | 1.39 |
| N8 | 1 | 0.126 0.191 0.566 | 5 | 7.004 | -2.004 | 32.55 | 1.98 |

For an error bar the charges were found again in r²SCAN with lighter settings: 500 eV, a 3×2×2 mesh, a grid of 90×180×216 points and no rVV10.

```
* Integrated atomic properties
# Integrable properties 1 to 4
# Id   cp   ncp   Name  Z   mult     Volume            Pop             Lap          electrons
  1    1    1      N    7   --   1.46143219E+02  8.94560212E+00 -4.72395325E-01  6.93068711E+00
  2    2    2      N    7   --   1.55777881E+02  8.90660272E+00  6.29084874E-01  6.95712519E+00
  3    3    3      N    7   --   1.24974393E+02  7.94897191E+00  1.12628206E-01  5.96705034E+00
  4    4    4      N    7   --   1.18572686E+02  7.95569685E+00  1.37665456E+00  5.94797806E+00
  5    5    5      N    7   --   1.51889355E+02  8.98492559E+00  1.04710549E+00  6.96519477E+00
  6    6    6      N    7   --   1.59587229E+02  8.98423864E+00  1.52181639E+00  6.97925215E+00
  7    7    7      N    7   --   7.59248635E+01  7.44514999E+00 -1.27889210E-01  5.45434076E+00
  8    8    8      N    7   --   2.19561003E+02  8.95234070E+00 -9.18418393E-02  7.00514919E+00
  9    9    9      As   33  --   3.74235487E+02  3.35916711E+01 -1.15307468E-01  1.70183620E+01
  10   10   10     As   33  --   4.04746280E+02  3.37827695E+01  6.20913477E-02  1.70329794E+01
  11   11   11     As   33  --   3.88219415E+02  3.33964764E+01  9.42747595E-02  1.70185427E+01
  12   12   12     As   33  --   4.06222005E+02  3.34336939E+01  1.45152101E+00  1.70380087E+01
  13   13   13     As   33  --   3.80872879E+02  3.36095023E+01 -7.44838809E-02  1.70915029E+01
  14   14   14     As   33  --   3.85970889E+02  3.34729990E+01 -3.93333004E-01  1.70179148E+01
  15   15   15     As   33  --   4.25510506E+02  3.45631925E+01  2.98761146E+00  1.70523021E+01
  16   16   16     As   33  --   3.71340486E+02  3.33881890E+01 -2.70367829E-02  1.69948248E+01
  17   17   17     Rb   37  --   4.75505724E+02  3.51492511E+01 -2.55801793E-01  8.71200075E+00
  18   18   18     Rb   37  --   2.46558223E+02  3.49212769E+01  5.20925832E-01  8.33434025E+00
  19   19   19     Rb   37  --   2.79162686E+02  4.98524339E+01 -4.89583643E+00  8.35908051E+00
  20   20   20     Rb   37  --   2.59939832E+02  3.46385518E+01 -1.95114180E-01  8.34011170E+00
  21   21   21     Rb   37  --   2.64583663E+02  3.64327693E+01 -5.18066898E-01  8.33740034E+00
  22   22   22     Rb   37  --   5.06746141E+02  3.50975557E+01 -1.03323835E-01  8.74663356E+00
  23   23   23     Rb   37  --   2.67047298E+02  3.84403209E+01 -8.49511726E-01  8.35158309E+00
  24   24   24     Rb   37  --   4.56288039E+02  3.52518822E+01 -6.69537418E-02  8.66289171E+00
  25   25   25     Rb   37  --   4.18656196E+02  3.49041279E+01  1.35602578E-01  8.56970245E+00
  26   26   26     Rb   37  --   2.52133911E+02  3.45966924E+01 -3.04275445E-01  8.33236312E+00
  27   27   27     Rb   37  --   5.55274433E+02  3.51442644E+01  8.49991589E-02  8.83382161E+00
  28   28   28     Rb   37  --   2.44841042E+02  3.46794685E+01  6.00835796E-01  8.30930510E+00
  29   29   29     Rb   37  --   2.93670821E+02  3.46649890E+01  3.67406604E-02  8.37598177E+00
  30   30   30     Rb   37  --   3.69876092E+02  3.83795779E+01  8.03409051E-01  8.50481820E+00
  31   31   31     Rb   37  --   9.61796450E+02  3.61167113E+01  4.62435857E-01  9.75499461E+00
  32   32   32     Rb   37  --   4.11601799E+02  3.56847009E+01  4.40686026E-01  8.57086705E+00
  33   33   33     Sr   38  --   1.59714859E+02  3.48496113E+01 -6.33700818E-02  8.67903894E+00
  34   34   34     Sr   38  --   1.49679112E+02  3.49335863E+01  2.49215497E-02  8.61415696E+00
  35   35   35     Sr   38  --   1.40430757E+02  3.53701069E+01 -2.20573566E-02  8.63300380E+00
  36   36   36     Sr   38  --   1.57351385E+02  3.49799211E+01 -2.24848943E-02  8.66464479E+00
  37   37   37     Sr   38  --   1.35358559E+02  3.65668404E+01  2.02645361E-02  8.63009311E+00
  38   38   38     Sr   38  --   1.52563274E+02  4.10924109E+01 -9.93628853E-01  8.64799219E+00
  39   39   39     Sr   38  --   1.52476863E+02  3.55298359E+01 -3.63032811E-01  8.67952030E+00
  40   40   40     Sr   38  --   1.45774043E+02  4.50550399E+01 -2.20804593E+00  8.61114445E+00
  41   41   41     Sr   38  --   1.46348236E+02  3.54144098E+01  1.78802733E-01  8.64062413E+00
  42   42   42     Sr   38  --   1.58842516E+02  3.64411047E+01  3.76494364E-02  8.65679385E+00
  43   43   43     Sr   38  --   1.63758991E+02  3.51457935E+01 -2.10007283E-01  8.67155847E+00
  44   44   44     Sr   38  --   1.57656999E+02  3.50132087E+01 -2.00827523E-02  8.63812447E+00
  45   45   45     Sr   38  --   1.44596353E+02  3.49970182E+01 -7.34356921E-02  8.69228913E+00
  46   46   46     Sr   38  --   1.42119976E+02  3.49576807E+01  1.71386681E-01  8.64186384E+00
  47   47   47     Sr   38  --   1.40942890E+02  3.49853303E+01 -3.02136477E-01  8.64213451E+00
  48   48   48     Sr   38  --   1.51019242E+02  3.65758580E+01 -2.99773243E-02  8.67365365E+00
  49    --   --    ??   --  --   8.41051363E+00  1.62574725E-02 -2.01697743E-03  1.62468059E-02
------------------------------------------------------------------------------------------------
  Sum                            1.29602755E+04  1.50324061E+03 -1.43693954E-12  4.63999994E+02
```

critic2 took 29.4 s, reading the grids included, with 16 threads (Intel(R) Xeon(R) Processor @ 2.80GHz).

The error bar is the size of the change in each element's mean. It covers the settings, but neither the functional nor the choice of how to divide space.

| Element | First run (e) | Lighter settings (e) | ± |
| --- | --- | --- | --- |
| Rb | +0.429 | +0.432 | 0.002 |
| Sr | +1.348 | +1.349 | 0.001 |
| As | -2.029 | -2.033 | 0.004 |
| N | -1.525 | -1.526 | 0.001 |

Hirshfeld's rule divides space otherwise. It shares the density at each point among the atoms in proportion to their free, neutral densities, and usually gives smaller charges. Here it was applied to the smooth valence density of the first run.

```
* Integrated atomic properties
# Integrable properties 1 to 4
# Id   cp   ncp   Name  Z   mult     Volume            Pop             Lap          electrons
  1    1    1      N    7   --   7.08337951E+01  7.55914513E+00 -2.17461560E+00  5.57550323E+00
  2    2    2      N    7   --   7.25242246E+01  7.55248473E+00 -2.17104365E+00  5.57410618E+00
  3    3    3      N    7   --   6.89360517E+01  7.25011965E+00 -1.54135743E+00  5.26110403E+00
  4    4    4      N    7   --   6.89969873E+01  7.27739580E+00 -1.52330236E+00  5.26247580E+00
  5    5    5      N    7   --   7.17553000E+01  7.56947627E+00 -2.18070628E+00  5.58506388E+00
  6    6    6      N    7   --   7.30571836E+01  7.61270507E+00 -2.18055344E+00  5.58439827E+00
  7    7    7      N    7   --   5.52843039E+01  7.06781931E+00 -9.13123112E-01  5.04750528E+00
  8    8    8      N    7   --   7.49638787E+01  7.52866870E+00 -2.14795602E+00  5.55798897E+00
  9    9    9      As   33  --   1.99849886E+02  3.20818685E+01 -1.47656316E+00  1.54380120E+01
  10   10   10     As   33  --   2.10703612E+02  3.56987114E+01 -1.44424096E+00  1.54732929E+01
  11   11   11     As   33  --   2.05005318E+02  3.23053945E+01 -1.45310260E+00  1.54631577E+01
  12   12   12     As   33  --   2.07597072E+02  3.23733594E+01 -1.45074735E+00  1.54670665E+01
  13   13   13     As   33  --   1.87745657E+02  3.21044346E+01 -1.63154761E+00  1.53332905E+01
  14   14   14     As   33  --   2.04386576E+02  3.19866297E+01 -1.46182480E+00  1.54614296E+01
  15   15   15     As   33  --   2.13685303E+02  3.47897696E+01 -1.43701424E+00  1.54751777E+01
  16   16   16     As   33  --   2.01073988E+02  3.26152960E+01 -1.48153281E+00  1.54452458E+01
  17   17   17     Rb   37  --   5.01120346E+02  4.34361672E+01  1.48573483E-01  8.88654875E+00
  18   18   18     Rb   37  --   3.21323557E+02  3.54491509E+01  2.72886089E-01  8.74911710E+00
  19   19   19     Rb   37  --   3.63532219E+02  3.56405885E+01  1.61471305E-01  8.71338828E+00
  20   20   20     Rb   37  --   3.41339211E+02  3.64680863E+01  2.30592787E-01  8.74256943E+00
  21   21   21     Rb   37  --   3.48572662E+02  3.55924577E+01  2.09975949E-01  8.73564633E+00
  22   22   22     Rb   37  --   4.99463921E+02  3.61602770E+01  1.50247535E-01  8.86292615E+00
  23   23   23     Rb   37  --   3.53719727E+02  4.37751138E+01  2.30906484E-01  8.75644266E+00
  24   24   24     Rb   37  --   4.85580796E+02  3.58368646E+01  1.52905591E-01  8.84746611E+00
  25   25   25     Rb   37  --   5.15909727E+02  3.66452690E+01  1.53613330E-01  8.88139526E+00
  26   26   26     Rb   37  --   3.31994230E+02  3.52149117E+01  2.35582088E-01  8.73593154E+00
  27   27   27     Rb   37  --   5.11227610E+02  3.55103238E+01  1.44463120E-01  8.86392971E+00
  28   28   28     Rb   37  --   3.21724001E+02  3.52081017E+01  2.81467466E-01  8.71829846E+00
  29   29   29     Rb   37  --   3.83668358E+02  3.52554116E+01  2.04026625E-01  8.75133306E+00
  30   30   30     Rb   37  --   4.82250864E+02  3.58709307E+01  1.59579732E-01  8.85463317E+00
  31   31   31     Rb   37  --   5.49563747E+02  3.54120275E+01 -1.07912310E-02  8.92680672E+00
  32   32   32     Rb   37  --   4.92911332E+02  3.53046361E+01  1.55931519E-01  8.85482682E+00
  33   33   33     Sr   38  --   2.60560357E+02  3.98460370E+01  1.24192341E+00  9.75145525E+00
  34   34   34     Sr   38  --   2.47091498E+02  3.66422230E+01  1.67344594E+00  9.68995350E+00
  35   35   35     Sr   38  --   2.22640229E+02  5.04114853E+01  1.60553192E+00  9.72878673E+00
  36   36   36     Sr   38  --   2.61974841E+02  4.05015515E+01  1.31217356E+00  9.76608691E+00
  37   37   37     Sr   38  --   2.32455623E+02  3.65215566E+01  1.75334993E+00  9.80086124E+00
  38   38   38     Sr   38  --   2.45730085E+02  3.62252095E+01  1.41358109E+00  9.74607972E+00
  39   39   39     Sr   38  --   2.40422213E+02  3.76648398E+01  1.39187923E+00  9.75891449E+00
  40   40   40     Sr   38  --   2.52716505E+02  3.61452100E+01  1.80541971E+00  9.74609989E+00
  41   41   41     Sr   38  --   2.38201072E+02  3.62194843E+01  1.60288559E+00  9.74088409E+00
  42   42   42     Sr   38  --   2.68277336E+02  3.69452376E+01  1.25755664E+00  9.75054032E+00
  43   43   43     Sr   38  --   2.63133104E+02  3.64411002E+01  1.20988178E+00  9.71976646E+00
  44   44   44     Sr   38  --   2.54047272E+02  3.60694281E+01  1.50972024E+00  9.67480009E+00
  45   45   45     Sr   38  --   2.55971729E+02  3.62563890E+01  1.34143425E+00  9.87075802E+00
  46   46   46     Sr   38  --   2.31714206E+02  4.49862550E+01  1.72586320E+00  9.76272218E+00
  47   47   47     Sr   38  --   2.22872856E+02  3.61417469E+01  1.61138873E+00  9.75377091E+00
  48   48   48     Sr   38  --   2.72165124E+02  3.62959560E+01  1.33176435E+00  9.85244449E+00
------------------------------------------------------------------------------------------------
  Sum                            1.29602755E+04  1.52346731E+03  5.59617908E-10  4.64000002E+02
```

critic2 took 30.2 s, reading the grids included, with 16 threads (AMD EPYC).

| Element | Valence | Mean N | Hirshfeld charge (e) | Bader charge (e) |
| --- | --- | --- | --- | --- |
| Rb | 9 | 8.805 | +0.195 | +0.429 |
| Sr | 10 | 9.757 | +0.243 | +1.348 |
| As | 15 | 15.445 | -0.445 | -2.029 |
| N | 5 | 5.431 | -0.431 | -1.525 |

The nominal charges are oxidation states that were assumed with the composition, and not calculated, so they need not be this structure's. Against them the mean Bader charges are Rb +0.43 for +1 (43%), Sr +1.35 for +2 (67%), As -2.03 for -3 (68%) and N -1.52 for -3 (51%).

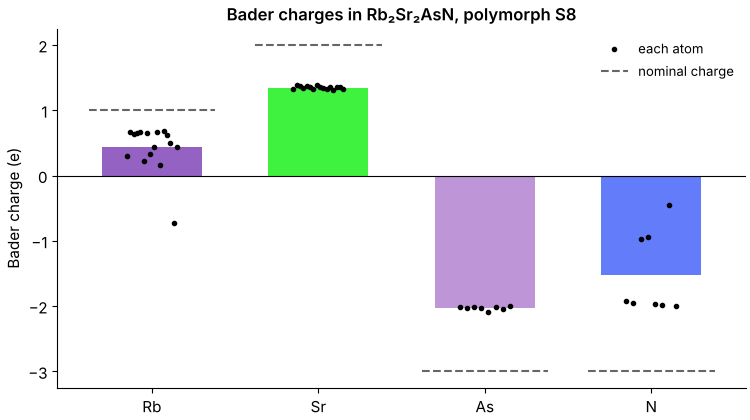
The Bader charge of each atom (dots) and each element's mean (bars), with the assumed nominal charges (dashed).

Neighbours are pairs with no third atom in the sphere that they span, and within 1.2 times either atom's nearest distance, with each distance scaled by the two covalent radii. A contact with under a fifth of the density of the densest one between the same elements is left out, as is one whose line dips twice. Along each pair's straight line the density of all electrons was interpolated, and its least value found. That lies close to the bond critical point of an unbent bond. It is low where closed shells touch, and higher where electrons are shared. Its place divides the distance into two radii.

| Pair | Distance (Å) | In the cell | Least density (e/Å³) | First radius (Å) | Second radius (Å) |
| --- | --- | --- | --- | --- | --- |
| N4–N7 | 1.324 | 1 | 2.698 | 0.62 | 0.70 |
| N3–N7 | 1.329 | 1 | 2.659 | 0.62 | 0.70 |
| Sr13–N5 | 2.445 | 1 | 0.335 | 1.25 | 1.20 |
| Sr16–N6 | 2.448 | 1 | 0.332 | 1.25 | 1.20 |
| Sr1–N1 | 2.458 | 1 | 0.322 | 1.25 | 1.20 |
| Sr5–N1 | 2.460 | 1 | 0.324 | 1.25 | 1.21 |
| Sr7–N1 | 2.473 | 1 | 0.319 | 1.26 | 1.21 |
| Sr14–N1 | 2.483 | 1 | 0.299 | 1.27 | 1.22 |
| Sr4–N2 | 2.485 | 1 | 0.304 | 1.27 | 1.22 |
| Sr8–N2 | 2.487 | 1 | 0.308 | 1.27 | 1.22 |
| Sr11–N5 | 2.506 | 1 | 0.296 | 1.28 | 1.23 |
| Sr12–N8 | 2.515 | 1 | 0.294 | 1.28 | 1.23 |
| Sr8–N8 | 2.517 | 1 | 0.289 | 1.28 | 1.23 |
| Sr10–N6 | 2.518 | 1 | 0.288 | 1.28 | 1.23 |
| Sr6–N2 | 2.520 | 1 | 0.288 | 1.29 | 1.23 |
| Sr14–N8 | 2.520 | 1 | 0.288 | 1.29 | 1.23 |
| Sr15–N2 | 2.521 | 1 | 0.275 | 1.29 | 1.24 |
| Sr6–N5 | 2.536 | 1 | 0.267 | 1.29 | 1.24 |
| Sr15–N5 | 2.541 | 1 | 0.278 | 1.30 | 1.25 |
| Sr3–N8 | 2.545 | 1 | 0.258 | 1.30 | 1.25 |
| Sr2–N8 | 2.548 | 1 | 0.273 | 1.30 | 1.25 |
| Sr7–N6 | 2.555 | 1 | 0.255 | 1.30 | 1.25 |
| Sr12–N6 | 2.607 | 1 | 0.243 | 1.33 | 1.28 |
| Sr9–N5 | 2.617 | 1 | 0.237 | 1.33 | 1.28 |
| Sr14–N6 | 2.636 | 1 | 0.230 | 1.34 | 1.29 |
| Sr9–N4 | 2.639 | 1 | 0.221 | 1.35 | 1.29 |
| Sr5–N3 | 2.640 | 1 | 0.200 | 1.35 | 1.29 |
| Sr8–N7 | 2.644 | 1 | 0.171 | 1.37 | 1.27 |
| Sr5–N7 | 2.661 | 1 | 0.169 | 1.38 | 1.28 |
| Sr2–N3 | 2.679 | 1 | 0.201 | 1.37 | 1.31 |
| Sr2–N2 | 2.693 | 1 | 0.208 | 1.37 | 1.32 |
| Sr9–N7 | 2.695 | 1 | 0.165 | 1.37 | 1.32 |
| Sr2–N7 | 2.716 | 1 | 0.157 | 1.39 | 1.33 |
| Sr8–N4 | 2.772 | 1 | 0.156 | 1.41 | 1.36 |
| Sr8–N3 | 2.778 | 1 | 0.158 | 1.42 | 1.36 |
| Sr3–N1 | 2.803 | 1 | 0.174 | 1.40 | 1.40 |
| Sr5–N4 | 2.817 | 1 | 0.146 | 1.44 | 1.38 |
| Sr12–N3 | 2.920 | 1 | 0.128 | 1.46 | 1.46 |
| Sr13–As5 | 2.979 | 1 | 0.197 | 1.40 | 1.58 |
| Sr16–As5 | 3.001 | 1 | 0.191 | 1.41 | 1.59 |
| Sr5–As1 | 3.038 | 1 | 0.180 | 1.43 | 1.61 |
| Sr13–As3 | 3.059 | 1 | 0.175 | 1.44 | 1.62 |
| Sr9–As8 | 3.090 | 1 | 0.169 | 1.42 | 1.67 |
| Sr13–As6 | 3.091 | 1 | 0.165 | 1.45 | 1.64 |
| Sr1–As1 | 3.120 | 1 | 0.161 | 1.44 | 1.68 |
| Sr16–As4 | 3.120 | 1 | 0.158 | 1.44 | 1.68 |
| Sr3–As8 | 3.134 | 1 | 0.157 | 1.44 | 1.69 |
| Sr5–As8 | 3.151 | 1 | 0.152 | 1.45 | 1.70 |
| Sr11–As6 | 3.156 | 1 | 0.153 | 1.45 | 1.70 |
| Sr7–As1 | 3.163 | 1 | 0.145 | 1.45 | 1.71 |
| Sr10–As4 | 3.170 | 1 | 0.148 | 1.46 | 1.71 |
| Sr4–As2 | 3.175 | 1 | 0.146 | 1.46 | 1.71 |
| Sr11–As3 | 3.183 | 1 | 0.149 | 1.46 | 1.72 |
| Sr9–As6 | 3.185 | 1 | 0.148 | 1.47 | 1.72 |
| Sr16–As7 | 3.189 | 1 | 0.140 | 1.47 | 1.72 |
| Sr4–As4 | 3.214 | 1 | 0.138 | 1.48 | 1.74 |
| Sr1–As3 | 3.226 | 1 | 0.138 | 1.48 | 1.74 |
| Sr12–As7 | 3.250 | 1 | 0.131 | 1.50 | 1.76 |
| Sr10–As7 | 3.256 | 1 | 0.129 | 1.50 | 1.76 |
| Sr7–As3 | 3.267 | 1 | 0.126 | 1.50 | 1.76 |
| Sr15–As6 | 3.270 | 1 | 0.127 | 1.50 | 1.77 |
| Sr8–As2 | 3.271 | 1 | 0.126 | 1.50 | 1.77 |
| Sr3–As1 | 3.272 | 1 | 0.126 | 1.51 | 1.77 |
| Sr15–As8 | 3.282 | 1 | 0.125 | 1.51 | 1.77 |
| Sr10–As5 | 3.291 | 1 | 0.118 | 1.51 | 1.78 |
| Sr2–As2 | 3.302 | 1 | 0.120 | 1.52 | 1.78 |
| Sr4–As5 | 3.305 | 1 | 0.115 | 1.52 | 1.78 |
| Sr6–As4 | 3.327 | 1 | 0.115 | 1.53 | 1.80 |
| Sr14–As7 | 3.350 | 1 | 0.110 | 1.54 | 1.81 |
| Sr1–As5 | 3.412 | 1 | 0.100 | 1.57 | 1.84 |
| Sr6–As2 | 3.424 | 1 | 0.101 | 1.54 | 1.88 |
| Rb2–N1 | 3.060 | 1 | 0.113 | 1.53 | 1.53 |
| Rb3–N6 | 3.165 | 1 | 0.100 | 1.58 | 1.58 |
| Rb10–N5 | 3.204 | 1 | 0.093 | 1.60 | 1.60 |
| Rb12–N4 | 3.225 | 1 | 0.064 | 1.64 | 1.58 |
| Rb16–As6 | 3.324 | 1 | 0.105 | 1.56 | 1.76 |
| Rb14–As8 | 3.333 | 1 | 0.103 | 1.57 | 1.77 |
| Rb6–As3 | 3.350 | 1 | 0.101 | 1.57 | 1.78 |
| Rb9–As7 | 3.381 | 1 | 0.096 | 1.59 | 1.79 |
| Rb8–As1 | 3.392 | 1 | 0.094 | 1.59 | 1.80 |
| Rb11–As4 | 3.405 | 1 | 0.092 | 1.60 | 1.80 |
| Rb1–As2 | 3.446 | 1 | 0.089 | 1.62 | 1.83 |
| Rb13–As7 | 3.485 | 1 | 0.086 | 1.60 | 1.88 |
| Rb4–As3 | 3.488 | 1 | 0.087 | 1.60 | 1.88 |
| Rb2–As1 | 3.489 | 1 | 0.087 | 1.60 | 1.88 |
| Rb7–As4 | 3.502 | 1 | 0.086 | 1.61 | 1.89 |
| Rb5–As4 | 3.521 | 1 | 0.084 | 1.62 | 1.90 |
| Rb10–As6 | 3.521 | 1 | 0.083 | 1.62 | 1.90 |
| Rb7–As2 | 3.571 | 1 | 0.076 | 1.64 | 1.93 |
| Rb2–As3 | 3.588 | 1 | 0.075 | 1.65 | 1.94 |
| Rb12–As8 | 3.589 | 1 | 0.077 | 1.65 | 1.94 |
| Rb12–As6 | 3.625 | 1 | 0.072 | 1.67 | 1.96 |
| Rb3–As7 | 3.648 | 1 | 0.071 | 1.68 | 1.97 |
| Rb10–As8 | 3.652 | 1 | 0.071 | 1.68 | 1.97 |
| Rb5–As2 | 3.658 | 1 | 0.071 | 1.68 | 1.98 |
| Rb13–As2 | 3.663 | 1 | 0.069 | 1.68 | 1.98 |
| Rb4–As1 | 3.667 | 1 | 0.069 | 1.69 | 1.98 |
| Sr2–Sr8 | 3.438 | 1 | 0.068 | 1.72 | 1.72 |
| Sr1–Sr7 | 3.461 | 1 | 0.072 | 1.73 | 1.73 |
| Sr11–Sr15 | 3.480 | 1 | 0.065 | 1.74 | 1.74 |
| Sr13–Sr9 | 3.486 | 1 | 0.063 | 1.74 | 1.74 |
| Sr12–Sr3 | 3.497 | 1 | 0.063 | 1.75 | 1.75 |
| Sr14–Sr3 | 3.545 | 1 | 0.070 | 1.77 | 1.77 |
| Sr12–Sr14 | 3.546 | 1 | 0.072 | 1.77 | 1.77 |
| Sr10–Sr14 | 3.567 | 1 | 0.056 | 1.78 | 1.78 |
| Sr2–Sr6 | 3.612 | 1 | 0.053 | 1.81 | 1.81 |
| Sr15–Sr9 | 3.621 | 1 | 0.059 | 1.81 | 1.81 |
| Sr3–Sr7 | 3.623 | 1 | 0.053 | 1.81 | 1.81 |
| Sr3–Sr5 | 3.632 | 1 | 0.054 | 1.78 | 1.85 |
| Sr15–Sr3 | 3.839 | 1 | 0.033 | 1.92 | 1.92 |
| Sr1–Sr13 | 3.890 | 1 | 0.041 | 1.95 | 1.95 |
| Sr15–Sr9 | 3.962 | 1 | 0.040 | 1.94 | 2.02 |
| Sr3–Sr5 | 3.985 | 1 | 0.040 | 1.99 | 1.99 |
| Sr10–Sr16 | 3.990 | 1 | 0.040 | 2.00 | 2.00 |
| Sr12–Sr14 | 3.997 | 1 | 0.027 | 2.00 | 2.00 |
| Sr11–Sr7 | 4.040 | 1 | 0.033 | 2.02 | 2.02 |
| Sr11–Sr13 | 4.046 | 1 | 0.040 | 2.02 | 2.02 |
| Sr4–Sr6 | 4.080 | 1 | 0.031 | 2.04 | 2.04 |
| Sr11–Sr4 | 4.082 | 1 | 0.025 | 2.04 | 2.04 |
| Sr1–Sr10 | 4.091 | 1 | 0.028 | 2.05 | 2.05 |
| Sr10–Sr6 | 4.265 | 1 | 0.031 | 2.18 | 2.09 |
| Rb7–Sr4 | 3.635 | 1 | 0.036 | 1.85 | 1.78 |
| Rb3–Sr16 | 3.671 | 1 | 0.039 | 1.84 | 1.84 |
| Rb10–Sr13 | 3.671 | 1 | 0.037 | 1.87 | 1.80 |
| Rb2–Sr5 | 3.679 | 1 | 0.037 | 1.88 | 1.80 |
| Rb12–Sr9 | 3.708 | 1 | 0.031 | 1.89 | 1.82 |
| Rb2–Sr7 | 3.728 | 1 | 0.037 | 1.86 | 1.86 |
| Rb5–Sr4 | 3.744 | 1 | 0.029 | 1.91 | 1.83 |
| Rb10–Sr9 | 3.764 | 1 | 0.033 | 1.92 | 1.84 |
| Rb3–Sr10 | 3.766 | 1 | 0.036 | 1.92 | 1.85 |
| Rb2–Sr1 | 3.770 | 1 | 0.039 | 1.89 | 1.89 |
| Rb12–Sr5 | 3.788 | 1 | 0.027 | 1.89 | 1.89 |
| Rb10–Sr15 | 3.802 | 1 | 0.033 | 1.90 | 1.90 |
| Rb10–Sr11 | 3.810 | 1 | 0.035 | 1.91 | 1.91 |
| Rb7–Sr6 | 3.822 | 1 | 0.032 | 1.91 | 1.91 |
| Rb3–Sr14 | 3.839 | 1 | 0.032 | 1.92 | 1.92 |
| Rb3–Sr12 | 3.840 | 1 | 0.032 | 1.96 | 1.88 |
| Rb2–Sr3 | 3.848 | 1 | 0.030 | 1.96 | 1.89 |
| Rb4–Sr11 | 3.869 | 1 | 0.028 | 1.97 | 1.90 |
| Rb12–Sr3 | 3.874 | 1 | 0.025 | 1.98 | 1.90 |
| Rb12–Sr15 | 3.876 | 1 | 0.026 | 1.98 | 1.90 |
| Rb4–Sr1 | 3.879 | 1 | 0.026 | 1.98 | 1.90 |
| Rb5–Sr10 | 3.893 | 1 | 0.026 | 1.95 | 1.95 |
| Rb7–Sr2 | 4.026 | 1 | 0.029 | 2.01 | 2.01 |
| Rb13–Sr2 | 4.028 | 1 | 0.021 | 2.05 | 1.97 |
| Rb13–Sr8 | 4.041 | 1 | 0.022 | 2.02 | 2.02 |
| Rb4–Sr13 | 4.044 | 1 | 0.021 | 2.02 | 2.02 |
| Rb7–Sr8 | 4.061 | 1 | 0.031 | 1.99 | 2.07 |
| Rb5–Sr16 | 4.071 | 1 | 0.020 | 2.04 | 2.04 |
| Rb5–Sr6 | 4.167 | 1 | 0.023 | 2.08 | 2.08 |
| Rb13–Sr12 | 4.205 | 1 | 0.023 | 2.10 | 2.10 |
| Rb13–Sr14 | 4.320 | 1 | 0.021 | 2.16 | 2.16 |
| Rb4–Sr7 | 4.327 | 1 | 0.026 | 2.12 | 2.21 |
| Rb4–Rb8 | 4.081 | 1 | 0.019 | 2.04 | 2.04 |
| Rb1–Rb5 | 4.128 | 1 | 0.018 | 2.06 | 2.06 |
| Rb1–Rb13 | 4.177 | 1 | 0.018 | 2.09 | 2.09 |
| Rb10–Rb14 | 4.204 | 1 | 0.017 | 2.10 | 2.10 |
| Rb2–Rb8 | 4.226 | 1 | 0.018 | 2.11 | 2.11 |
| Rb10–Rb16 | 4.261 | 1 | 0.018 | 2.13 | 2.13 |
| Rb4–Rb6 | 4.263 | 1 | 0.019 | 2.13 | 2.13 |
| Rb11–Rb5 | 4.329 | 1 | 0.018 | 2.16 | 2.16 |
| Rb1–Rb7 | 4.337 | 1 | 0.017 | 2.17 | 2.17 |
| Rb14–Rb2 | 4.380 | 1 | 0.014 | 2.19 | 2.19 |
| Rb16–Rb4 | 4.391 | 1 | 0.014 | 2.20 | 2.20 |
| Rb12–Rb14 | 4.402 | 1 | 0.018 | 2.20 | 2.20 |
| Rb3–Rb9 | 4.403 | 1 | 0.017 | 2.20 | 2.20 |
| Rb12–Rb8 | 4.428 | 1 | 0.013 | 2.21 | 2.21 |
| Rb2–Rb6 | 4.435 | 1 | 0.017 | 2.22 | 2.22 |
| Rb15–Rb3 | 4.487 | 1 | 0.014 | 2.29 | 2.20 |
| Rb13–Rb9 | 4.492 | 1 | 0.019 | 2.25 | 2.25 |
| Rb2–Rb8 | 4.495 | 1 | 0.012 | 2.25 | 2.25 |
| Rb11–Rb7 | 4.509 | 1 | 0.018 | 2.25 | 2.25 |
| Rb4–Rb6 | 4.527 | 1 | 0.012 | 2.26 | 2.26 |
| Rb5–Rb7 | 4.544 | 1 | 0.020 | 2.27 | 2.27 |
| Rb10–Rb6 | 4.548 | 1 | 0.012 | 2.27 | 2.27 |
| Rb1–Rb7 | 4.558 | 1 | 0.012 | 2.28 | 2.28 |
| Rb10–Rb16 | 4.568 | 1 | 0.011 | 2.28 | 2.28 |
| Rb12–Rb14 | 4.575 | 1 | 0.012 | 2.29 | 2.29 |

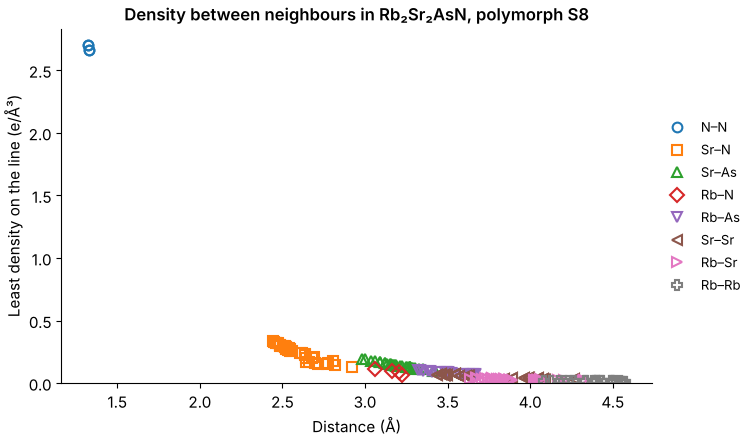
The least electron density on the straight line between each pair of neighbours, against their distance.

This is the density in e/Å³ along the densest contact of each pair of elements, against the share of the way from the first atom to the second.

| Share | N–N, 1.32 Å | Sr–N, 2.45 Å | Sr–As, 2.98 Å | Rb–N, 3.06 Å | Rb–As, 3.32 Å | Sr–Sr, 3.46 Å | Rb–Sr, 3.77 Å | Rb–Rb, 4.54 Å |
| --- | --- | --- | --- | --- | --- | --- | --- | --- |
| 0.15 | 11.2 | 18.8 | 7.44 | 6.88 | 4.92 | 4.5 | 3.33 | 2.15 |
| 0.20 | 4.74 | 5.3 | 3.2 | 2.74 | 2.26 | 2.26 | 1.66 | 0.897 |
| 0.25 | 3.5 | 2.98 | 1.81 | 1.58 | 1.22 | 1.07 | 0.774 | 0.32 |
| 0.30 | 3.15 | 1.85 | 0.941 | 0.851 | 0.601 | 0.464 | 0.331 | 0.112 |
| 0.35 | 2.93 | 1.09 | 0.477 | 0.435 | 0.288 | 0.206 | 0.142 | 0.0452 |
| 0.40 | 2.78 | 0.643 | 0.27 | 0.226 | 0.153 | 0.111 | 0.0696 | 0.0261 |
| 0.45 | 2.7 | 0.415 | 0.201 | 0.137 | 0.108 | 0.079 | 0.0446 | 0.0209 |
| 0.50 | 2.71 | 0.337 | 0.206 | 0.113 | 0.111 | 0.0718 | 0.0387 | 0.0199 |
| 0.55 | 2.78 | 0.36 | 0.255 | 0.129 | 0.144 | 0.079 | 0.0427 | 0.0209 |
| 0.60 | 2.93 | 0.464 | 0.342 | 0.182 | 0.207 | 0.111 | 0.0608 | 0.0262 |
| 0.65 | 3.16 | 0.667 | 0.48 | 0.284 | 0.309 | 0.207 | 0.118 | 0.0457 |
| 0.70 | 3.47 | 1.02 | 0.678 | 0.471 | 0.475 | 0.466 | 0.287 | 0.113 |
| 0.75 | 3.9 | 1.57 | 1.08 | 0.825 | 0.75 | 1.07 | 0.744 | 0.323 |
| 0.80 | 5.19 | 2.37 | 2.58 | 1.46 | 1.57 | 2.26 | 1.78 | 0.899 |
| 0.85 | 11.7 | 3.37 | 10.7 | 2.45 | 6.22 | 4.49 | 3.67 | 2.15 |

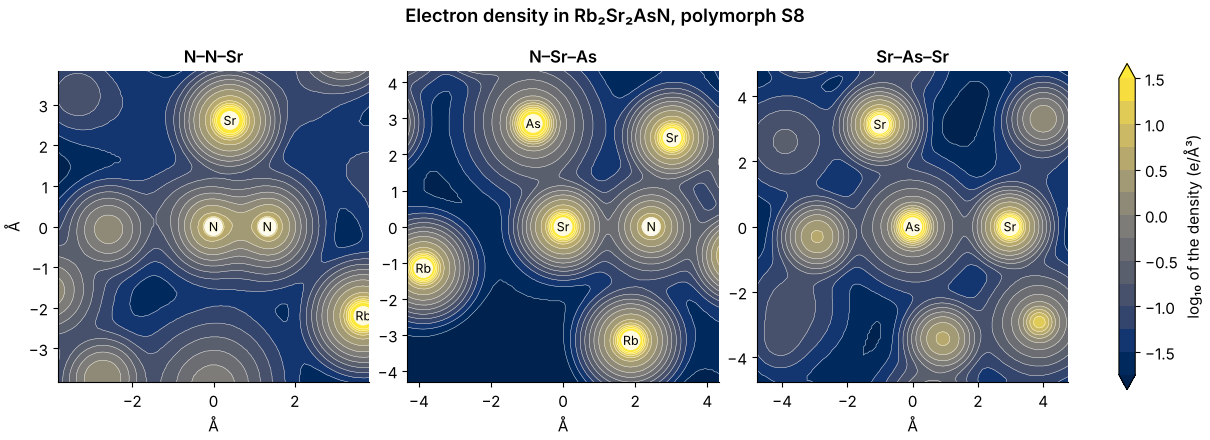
The density of all electrons in planes through N–N–Sr, N–Sr–As and Sr–As–Sr, with contours a quarter of a decade apart. Atoms within 0.35 Å of a plane are labelled.

The electron localisation function, ELF, is near 1 where electrons pair, 0.5 in a uniform gas, and near 0 between closed shells. It was found from the smooth valence orbitals on a grid of 48×90×108 points, so it is only qualitative near a nucleus, and means nothing inside the cores. These are its values along the same lines.

| Share | N–N | Sr–N | Sr–As | Rb–N | Rb–As | Sr–Sr | Rb–Sr | Rb–Rb |
| --- | --- | --- | --- | --- | --- | --- | --- | --- |
| 0.25 | 0.43 | 0.86 | 0.86 | 0.89 | 0.88 | 0.83 | 0.85 | 0.71 |
| 0.30 | 0.59 | 0.84 | 0.76 | 0.84 | 0.78 | 0.58 | 0.68 | 0.29 |
| 0.35 | 0.72 | 0.73 | 0.46 | 0.67 | 0.47 | 0.20 | 0.29 | 0.05 |
| 0.40 | 0.80 | 0.45 | 0.18 | 0.32 | 0.14 | 0.06 | 0.07 | 0.02 |
| 0.45 | 0.84 | 0.20 | 0.12 | 0.09 | 0.06 | 0.05 | 0.03 | 0.03 |
| 0.50 | 0.86 | 0.14 | 0.27 | 0.07 | 0.15 | 0.05 | 0.03 | 0.04 |
| 0.55 | 0.87 | 0.26 | 0.57 | 0.19 | 0.43 | 0.05 | 0.03 | 0.03 |
| 0.60 | 0.85 | 0.52 | 0.73 | 0.46 | 0.67 | 0.06 | 0.04 | 0.02 |
| 0.65 | 0.80 | 0.74 | 0.76 | 0.68 | 0.71 | 0.21 | 0.12 | 0.05 |
| 0.70 | 0.71 | 0.83 | 0.77 | 0.77 | 0.72 | 0.58 | 0.46 | 0.30 |
| 0.75 | 0.57 | 0.84 | 0.73 | 0.82 | 0.71 | 0.83 | 0.80 | 0.72 |

| Pair | Mean ELF where the density is least |
| --- | --- |
| N–N | 0.85 |
| Sr–N | 0.11 |
| Sr–As | 0.12 |
| Rb–N | 0.06 |
| Rb–As | 0.07 |
| Sr–Sr | 0.05 |
| Rb–Sr | 0.02 |
| Rb–Rb | 0.03 |

Its maxima above 0.6 that lie over 0.45 Å from every nucleus mark bonding pairs, lone pairs, or the closed outer shell of an anion or a cation. One this close to a heavy atom can lie inside its core. In a void with almost no density the function is unreliable. Those over 0.5 Å beyond the nearest atom's covalent radius aren't listed. This is the highest beside each site.

| Nearest site | ELF | Fractional position | Distance (Å) | Next nearest | Its distance (Å) |
| --- | --- | --- | --- | --- | --- |
| N7 | 0.96 | 0.646 0.311 0.491 | 0.72 | N3 | 1.79 |
| N4 | 0.93 | 0.438 0.322 0.417 | 0.73 | N7 | 1.70 |
| N3 | 0.93 | 0.688 0.211 0.556 | 0.69 | N7 | 1.72 |
| Sr13 | 0.90 | 0.729 0.656 0.398 | 0.72 | N5 | 2.21 |
| Sr16 | 0.90 | 0.292 0.822 0.611 | 0.70 | N6 | 2.24 |
| Sr1 | 0.90 | 0.646 0.922 0.370 | 0.69 | N1 | 2.20 |
| Rb7 | 0.90 | 0.083 0.489 0.722 | 0.73 | N2 | 2.85 |
| Rb2 | 0.90 | 0.917 0.978 0.278 | 0.73 | N1 | 2.72 |
| Sr15 | 0.90 | 0.167 0.456 0.435 | 0.70 | N2 | 2.32 |
| Rb4 | 0.90 | 0.229 0.811 0.222 | 0.77 | As3 | 3.20 |
| Rb10 | 0.90 | 0.938 0.467 0.259 | 0.75 | N5 | 2.94 |
| Rb13 | 0.90 | 0.708 0.178 0.787 | 0.78 | As7 | 3.03 |
| Sr5 | 0.90 | 0.646 0.122 0.352 | 0.69 | N1 | 2.42 |
| Sr7 | 0.90 | 0.125 0.956 0.454 | 0.71 | N6 | 2.21 |
| Rb5 | 0.90 | 0.792 0.656 0.769 | 0.76 | As4 | 3.10 |
| Sr4 | 0.90 | 0.354 0.533 0.630 | 0.69 | N2 | 2.18 |
| Rb1 | 0.90 | 0.708 0.467 0.935 | 0.74 | As2 | 4.18 |
| Sr12 | 0.90 | 0.312 0.067 0.611 | 0.69 | N6 | 2.26 |
| Rb3 | 0.90 | 0.104 0.033 0.731 | 0.73 | N6 | 2.89 |
| Sr10 | 0.90 | 0.938 0.856 0.648 | 0.70 | N6 | 2.42 |
| Sr14 | 0.90 | 0.958 0.067 0.546 | 0.67 | N1 | 2.20 |
| Rb9 | 0.90 | 0.729 0.978 0.944 | 0.76 | As7 | 4.14 |
| Sr11 | 0.90 | 0.062 0.633 0.370 | 0.66 | N5 | 2.24 |
| Sr6 | 0.90 | 0.979 0.578 0.556 | 0.72 | N2 | 2.41 |
| Rb16 | 0.90 | 0.396 0.511 0.130 | 0.76 | As6 | 2.95 |
| Rb6 | 0.90 | 0.729 0.778 0.130 | 0.75 | As3 | 2.98 |
| Rb11 | 0.90 | 0.292 0.722 0.870 | 0.75 | As4 | 3.05 |
| Rb14 | 0.90 | 0.729 0.211 0.139 | 0.76 | As8 | 2.99 |
| Sr8 | 0.90 | 0.292 0.322 0.620 | 0.74 | N2 | 2.30 |
| Rb8 | 0.90 | 0.375 0.033 0.148 | 0.77 | As1 | 3.08 |
| Rb12 | 0.90 | 0.229 0.300 0.241 | 0.76 | As8 | 3.17 |
| Sr3 | 0.90 | 0.042 0.178 0.435 | 0.69 | N8 | 2.27 |
| Sr2 | 0.90 | 0.896 0.300 0.537 | 0.72 | N8 | 2.42 |
| Sr9 | 0.90 | 0.667 0.422 0.361 | 0.68 | N5 | 2.40 |
| Rb15 | 0.89 | 0.188 0.233 0.972 | 0.75 | Rb14 | 4.17 |
| N8 | 0.86 | 0.125 0.144 0.556 | 0.71 | Sr12 | 2.11 |
| N6 | 0.85 | 0.062 0.967 0.565 | 0.67 | Sr14 | 2.03 |
| N5 | 0.85 | 0.958 0.511 0.435 | 0.68 | Sr15 | 1.95 |
| N1 | 0.85 | 0.771 0.022 0.398 | 0.69 | Sr5 | 2.07 |
| N2 | 0.85 | 0.104 0.478 0.556 | 0.66 | Sr6 | 1.94 |
| As3 | 0.80 | 0.958 0.822 0.250 | 1.36 | Rb4 | 2.68 |
| As4 | 0.80 | 0.062 0.656 0.750 | 1.32 | Rb5 | 2.71 |
| As6 | 0.79 | 0.229 0.456 0.241 | 1.38 | Rb10 | 2.74 |
| As1 | 0.79 | 0.188 0.967 0.278 | 1.27 | Rb2 | 2.50 |
| As5 | 0.79 | 0.562 0.744 0.593 | 1.34 | Sr16 | 2.25 |
| As2 | 0.79 | 0.792 0.489 0.750 | 1.35 | Rb7 | 2.67 |
| As7 | 0.79 | 0.792 0.033 0.759 | 1.35 | Rb3 | 2.76 |
| As8 | 0.79 | 0.958 0.311 0.259 | 1.34 | Rb12 | 2.72 |

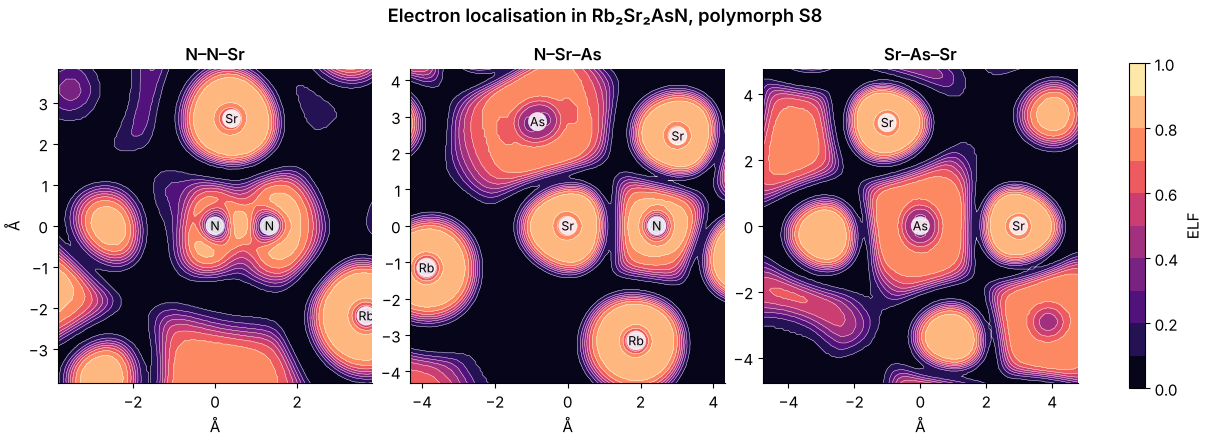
The electron localisation function of the valence electrons in planes through N–N–Sr, N–Sr–As and Sr–As–Sr. Atoms within 0.35 Å of a plane are labelled, and values inside their cores mean nothing. Any specks or ragged edges where the density is low are numerical noise.

VASP averages an electron's electrostatic energy in the smooth density over a small sphere round each nucleus. Between atoms of one element, a lower energy tends to bind the core electrons more tightly. It isn't a core level, which also feels exchange and correlation, and the true shape of the atom's own shells inside its sphere. So calculated core levels can split by more or less. These are VASP's values in eV, with the atoms in order of atomic number.

```
 average (electrostatic) potential at core
       1-121.8252       2-122.0178       3-124.4991       4-124.5171       5-121.9354
       6-121.9494       7-127.2643       8-122.0845       9 -37.7669      10 -37.8921
      11 -37.7452      12 -37.8755      13 -37.9711      14 -37.7654      15 -37.9799
      16 -37.7533      17 -61.2167      18 -60.1276      19 -60.9448      20 -60.8128
      21 -60.9104      22 -61.1237      23 -60.4708      24 -61.2691      25 -61.1191
      26 -60.4025      27 -61.1729      28 -60.6189      29 -61.0615      30 -61.1805
      31 -61.6871      32 -61.1433      33 -63.5848      34 -63.3698      35 -63.3499
      36 -63.7194      37 -62.9906      38 -63.2100      39 -62.9920      40 -62.9399
      41 -63.5030      42 -63.7965      43 -63.9009      44 -63.5591      45 -62.8760
      46 -62.4749      47 -63.0494      48 -63.0746
```

| Site | Energy at the core (eV) | Below the element's mean (eV) | Madelung potential of the Bader charges (V) | Of the nominal charges (V) |
| --- | --- | --- | --- | --- |
| Rb1 | -61.217 | +0.26 | -0.98 | +4.40 |
| Rb2 | -60.128 | -0.83 | -5.85 | -9.56 |
| Rb3 | -60.945 | -0.01 | -4.39 | -3.44 |
| Rb4 | -60.813 | -0.14 | -4.22 | -2.99 |
| Rb5 | -60.910 | -0.04 | -4.32 | -2.22 |
| Rb6 | -61.124 | +0.17 | -0.20 | +4.77 |
| Rb7 | -60.471 | -0.48 | -5.35 | -6.46 |
| Rb8 | -61.269 | +0.32 | -1.05 | +2.54 |
| Rb9 | -61.119 | +0.17 | -1.46 | +5.34 |
| Rb10 | -60.403 | -0.55 | -4.98 | -7.29 |
| Rb11 | -61.173 | +0.22 | +0.05 | +5.70 |
| Rb12 | -60.619 | -0.33 | -5.18 | -14.27 |
| Rb13 | -61.062 | +0.11 | -4.32 | -6.83 |
| Rb14 | -61.181 | +0.23 | -2.23 | +1.45 |
| Rb15 | -61.687 | +0.73 | +4.96 | +7.72 |
| Rb16 | -61.143 | +0.19 | -1.62 | +3.59 |
| Sr1 | -63.585 | +0.31 | -11.91 | -23.20 |
| Sr2 | -63.370 | +0.10 | -13.45 | -40.06 |
| Sr3 | -63.350 | +0.08 | -13.66 | -38.25 |
| Sr4 | -63.719 | +0.44 | -12.28 | -24.26 |
| Sr5 | -62.991 | -0.28 | -14.28 | -42.23 |
| Sr6 | -63.210 | -0.06 | -13.05 | -26.86 |
| Sr7 | -62.992 | -0.28 | -13.04 | -25.82 |
| Sr8 | -62.940 | -0.33 | -14.71 | -42.66 |
| Sr9 | -63.503 | +0.23 | -12.55 | -37.30 |
| Sr10 | -63.797 | +0.52 | -12.00 | -19.85 |
| Sr11 | -63.901 | +0.63 | -11.49 | -21.30 |
| Sr12 | -63.559 | +0.28 | -12.78 | -32.03 |
| Sr13 | -62.876 | -0.40 | -12.71 | -22.77 |
| Sr14 | -62.475 | -0.80 | -14.39 | -34.28 |
| Sr15 | -63.049 | -0.23 | -13.43 | -35.41 |
| Sr16 | -63.075 | -0.20 | -12.78 | -20.42 |
| As1 | -37.767 | -0.08 | +12.76 | +13.42 |
| As2 | -37.892 | +0.05 | +12.48 | +13.58 |
| As3 | -37.745 | -0.10 | +12.93 | +20.13 |
| As4 | -37.876 | +0.03 | +12.88 | +20.91 |
| As5 | -37.971 | +0.13 | +14.27 | +16.98 |
| As6 | -37.765 | -0.08 | +13.22 | +16.10 |
| As7 | -37.980 | +0.14 | +13.19 | +18.78 |
| As8 | -37.753 | -0.09 | +12.65 | +8.51 |
| N1 | -121.825 | -1.44 | +15.97 | +13.26 |
| N2 | -122.018 | -1.24 | +16.40 | +12.21 |
| N3 | -124.499 | +1.24 | +4.96 | -20.19 |
| N4 | -124.517 | +1.26 | +4.69 | -20.97 |
| N5 | -121.935 | -1.33 | +16.95 | +17.26 |
| N6 | -121.949 | -1.31 | +16.78 | +19.91 |
| N7 | -127.264 | +4.00 | -4.62 | -33.86 |
| N8 | -122.085 | -1.18 | +16.43 | +7.21 |

The Madelung potentials are Ewald sums over point charges at the other nuclei. A higher one binds electrons more tightly, but it leaves out the atom's own charge and the shapes of its neighbours, so it need not follow small shifts. Their energy, E = ½ Σ qV, is -7.24 eV per atom with the Bader charges and -14.17 with the nominal ones.

## Thermal expansion and heat capacity of polymorph S8

The phonons here are calculated in the learned interatomic potential that was used for the structure search.

A harmonic crystal doesn't expand. A real one does because its frequencies change with strain, so that straining it can lower the phonons' free energy at the cost of some elastic energy. Two routes are taken. The first expands to first order about the static structure, which gives every direction. The second finds the least of the free energy over several volumes, which also gives the bulk modulus against temperature, but it keeps the static shape of the cell at each volume. Neither includes the change of frequency that the phonons' own amplitudes bring.

### Polymorph S8

The structure (P1, 48 atoms) was taken from DFT and relaxed again in the learned potential, since phonons need a structure at rest in the forces that are used. Its volume went from 40.011 to 39.454 Å³ per atom, a change of −1.4%, and the furthest that an atom moved within the cell was 0.107 Å. The conventional cell is then a = 7.523, b = 14.899 and c = 17.101 Å, with α = 94.2°, β = 97.6° and γ = 91.1°.

The force constants come from moving each of the 48 atoms of the primitive cell by ±0.02 Å along three axes, in a supercell of 1008 atoms whose shortest repeat is 36.6 Å. On a mesh of 12×6×6 wave vectors, which avoids Γ, the frequencies reach 33.22 THz and average 4.27 THz. The lowest is 0.10 THz, so none is imaginary.

The mesh's modes are spread as follows, per atom of the crystal. Each mode is divided among the elements by their shares of its kinetic energy.

| Frequency (THz) | All | N | As | Rb | Sr |
| --- | --- | --- | --- | --- | --- |
| 0.00 to 1.11 | 0.4161 | 0.0030 | 0.0304 | 0.3397 | 0.0430 |
| 1.11 to 2.21 | 0.7334 | 0.0094 | 0.0793 | 0.5095 | 0.1352 |
| 2.21 to 3.32 | 0.5050 | 0.0112 | 0.1261 | 0.1237 | 0.2441 |
| 3.32 to 4.43 | 0.5019 | 0.0104 | 0.1978 | 0.0238 | 0.2699 |
| 4.43 to 5.54 | 0.3104 | 0.0177 | 0.0489 | 0.0027 | 0.2411 |
| 5.54 to 6.64 | 0.0748 | 0.0164 | 0.0158 | 0.0003 | 0.0423 |
| 6.64 to 7.75 | 0.0417 | 0.0361 | 0.0002 | 0.0000 | 0.0053 |
| 7.75 to 8.86 | 0.0605 | 0.0556 | 0.0002 | 0.0000 | 0.0046 |
| 8.86 to 9.97 | 0.0942 | 0.0880 | 0.0006 | 0.0001 | 0.0055 |
| 9.97 to 11.07 | 0.0536 | 0.0500 | 0.0003 | 0.0000 | 0.0033 |
| 11.07 to 12.18 | 0.0417 | 0.0396 | 0.0001 | 0.0000 | 0.0019 |
| 12.18 to 13.29 | 0.0625 | 0.0598 | 0.0002 | 0.0000 | 0.0025 |
| 13.29 to 14.40 | 0.0417 | 0.0403 | 0.0001 | 0.0000 | 0.0014 |
| 22.15 to 23.25 | 0.0208 | 0.0208 | 0.0000 | 0.0000 | 0.0000 |
| 32.11 to 33.22 | 0.0417 | 0.0416 | 0.0000 | 0.0000 | 0.0000 |

#### Heat capacity and entropy

With x = hν/kT, a mode adds k·x²eˣ/(eˣ − 1)² to the heat capacity, k[x/(eˣ − 1) − ln(1 − e⁻ˣ)] to the entropy, and hν/2 + kT ln(1 − e⁻ˣ) to the free energy. These are averaged over the mesh, and given per atom. The mean square frequency is 41.42 THz², which corresponds to a Debye temperature of (h/k)·√(5⟨ν²⟩/3) = 399 K.

| T (K) | Free energy (meV) | Energy (meV) | Entropy (k) | Cv (k) | Cv (J/(g K)) |
| --- | --- | --- | --- | --- | --- |
| 0 | 26.50 | 26.50 | 0.0000 | 0.0000 | 0.0000 |
| 30 | 25.94 | 27.53 | 0.6170 | 0.9634 | 0.1105 |
| 40 | 25.27 | 28.51 | 0.9393 | 1.2817 | 0.1470 |
| 50 | 24.32 | 29.73 | 1.2540 | 1.5388 | 0.1764 |
| 75 | 20.83 | 33.55 | 1.9687 | 1.9760 | 0.2266 |
| 100 | 15.92 | 38.12 | 2.5760 | 2.2380 | 0.2566 |
| 125 | 9.80 | 43.13 | 3.0950 | 2.4091 | 0.2762 |
| 150 | 2.63 | 48.46 | 3.5453 | 2.5278 | 0.2898 |
| 200 | −14.32 | 59.70 | 4.2951 | 2.6772 | 0.3069 |
| 250 | −34.18 | 71.44 | 4.9026 | 2.7642 | 0.3169 |
| 300 | −56.43 | 83.48 | 5.4119 | 2.8197 | 0.3233 |
| 350 | −80.71 | 95.71 | 5.8495 | 2.8577 | 0.3276 |
| 400 | −106.76 | 108.09 | 6.2330 | 2.8848 | 0.3308 |
| 450 | −134.36 | 120.56 | 6.5740 | 2.9050 | 0.3331 |
| 500 | −163.36 | 133.12 | 6.8809 | 2.9205 | 0.3348 |
| 600 | −225.03 | 158.38 | 7.4154 | 2.9420 | 0.3373 |
| 700 | −290.93 | 183.80 | 7.8701 | 2.9560 | 0.3389 |
| 800 | −360.49 | 209.32 | 8.2655 | 2.9656 | 0.3400 |
| 900 | −433.26 | 234.90 | 8.6152 | 2.9724 | 0.3408 |
| 1000 | −508.87 | 260.54 | 8.9286 | 2.9774 | 0.3414 |

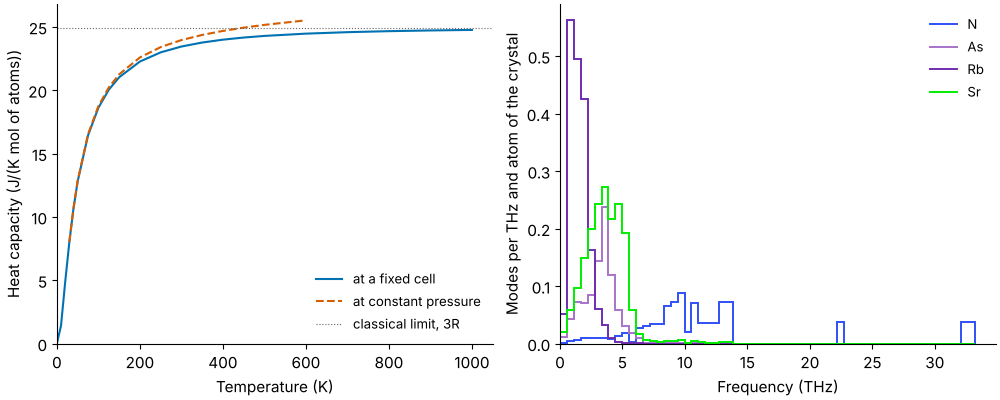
The lattice's heat capacity in S8 (left), and the density of the phonons from which it comes, divided among the elements by their shares of each mode's kinetic energy (right). The curve at constant pressure ends before the strain from warming passes 1.7% in the mean or 3% in one direction.

#### Stiffness

The cell was strained by ±0.6% in each of the six Voigt directions, with shears as engineering strains, and its atoms were relaxed each time. x, y and z are the Cartesian axes in which the conventional cell's unit vectors are a = (1.000, 0.000, 0.000), b = (−0.020, 1.000, 0.000), c = (−0.133, −0.077, 0.988). Stresses are in GPa, and positive in tension.

| Strain | xx | yy | zz | yz | xz | xy | Energy (meV/atom) | Largest shift (Å) |
| --- | --- | --- | --- | --- | --- | --- | --- | --- |
| +xx | 0.169 | 0.012 | 0.024 | −0.002 | 0.000 | −0.001 | 0.126 | 0.037 |
| −xx | −0.180 | −0.021 | −0.040 | 0.000 | 0.000 | −0.002 | 0.132 | 0.022 |
| +yy | 0.013 | 0.192 | 0.028 | −0.001 | 0.000 | 0.005 | 0.143 | 0.037 |
| −yy | −0.021 | −0.203 | −0.045 | 0.000 | 0.001 | −0.007 | 0.150 | 0.028 |
| +zz | 0.032 | 0.036 | 0.065 | −0.002 | 0.000 | 0.000 | 0.043 | 0.032 |
| −zz | −0.040 | −0.043 | −0.078 | −0.001 | 0.001 | −0.003 | 0.056 | 0.031 |
| +yz | −0.001 | −0.001 | −0.002 | 0.021 | −0.001 | −0.001 | 0.015 | 0.021 |
| −yz | −0.001 | −0.001 | −0.003 | −0.021 | 0.001 | 0.000 | 0.015 | 0.021 |
| +xz | −0.002 | −0.002 | −0.006 | −0.001 | 0.020 | 0.000 | 0.015 | 0.025 |
| −xz | 0.000 | 0.000 | −0.001 | 0.000 | −0.020 | 0.000 | 0.015 | 0.026 |
| +xy | 0.000 | 0.006 | 0.000 | −0.001 | 0.000 | 0.057 | 0.042 | 0.020 |
| −xy | −0.002 | −0.008 | −0.003 | 0.000 | 0.000 | −0.058 | 0.043 | 0.016 |

Each column of the stiffness is the difference between two such stresses over 0.012. So C₁₁ = (0.169 − (−0.180))/0.012 = 29.1 GPa. Making the matrix symmetric and giving it the relaxed structure's symmetry changes no entry by more than 0.4 GPa.

| C (GPa) | xx | yy | zz | yz | xz | xy |
| --- | --- | --- | --- | --- | --- | --- |
| xx | 29.1 | 2.8 | 5.7 | −0.1 | −0.1 | 0.1 |
| yy | 2.8 | 33.0 | 6.3 | 0.0 | −0.1 | 1.1 |
| zz | 5.7 | 6.3 | 11.9 | 0.0 | −0.3 | 0.2 |
| yz | −0.1 | 0.0 | 0.0 | 3.5 | −0.1 | −0.1 |
| xz | −0.1 | −0.1 | −0.3 | −0.1 | 3.4 | 0.0 |
| xy | 0.1 | 1.1 | 0.2 | −0.1 | 0.0 | 9.6 |

Its least eigenvalue is 3.3 GPa, so it resists every strain. Its inverse is the compliance S, and one over the sum of S's upper left nine entries is the static bulk modulus under even pressure, 9.8 GPa.

#### Grüneisen parameters

The force constants were calculated again in each of the twelve strained cells. A mode with eigenvector e and angular frequency ω then has γᵢ = −⟨e|∂D/∂εᵢ|e⟩/(2ω²) = −∂ln ω/∂εᵢ, where D is the dynamical matrix, and its volume parameter is the mean of γ along x, y and z. The optical modes at Γ are these. Modes within 0.005 THz share their mean. No separate long-range electric term is added to the phonons, so the splitting of longitudinal from transverse optical modes is missing at Γ and rough near it.

| Mode | THz | Mostly | γ xx | γ yy | γ zz | γ volume |
| --- | --- | --- | --- | --- | --- | --- |
| 4 | 0.51 | Rb 84% | 2.61 | −9.75 | 1.12 | −2.01 |
| 5 | 0.63 | Rb 87% | 3.04 | −0.77 | 1.37 | 1.22 |
| 6 | 0.68 | Rb 87% | 1.61 | 2.14 | 2.45 | 2.07 |
| 7 | 0.70 | Rb 78% | 3.73 | 1.85 | 2.40 | 2.66 |
| 8 | 0.76 | Rb 89% | 1.45 | 1.63 | 1.85 | 1.64 |
| 9 | 0.77 | Rb 85% | 3.54 | 2.15 | 0.52 | 2.07 |
| 10 | 0.80 | Rb 86% | 1.64 | 0.41 | 1.99 | 1.35 |
| 11 | 0.81 | Rb 86% | 2.31 | 0.29 | 0.69 | 1.10 |
| 12 | 0.84 | Rb 87% | 2.50 | 1.01 | 0.47 | 1.33 |
| 13 | 0.88 | Rb 80% | 1.92 | 2.16 | 2.74 | 2.27 |
| 14 | 0.88 | Rb 84% | 1.92 | 2.16 | 2.74 | 2.27 |
| 15 | 0.92 | Rb 90% | 1.17 | 3.11 | 1.26 | 1.85 |
| 16 | 0.95 | Rb 80% | 2.43 | 0.88 | 2.25 | 1.85 |
| 17 | 0.96 | Rb 89% | 0.40 | −1.16 | 1.05 | 0.10 |
| 18 | 0.98 | Rb 69% | 3.73 | 1.24 | 2.38 | 2.45 |
| 19 | 1.01 | Rb 89% | 3.45 | 1.94 | 2.59 | 2.66 |
| 20 | 1.06 | Rb 64% | 1.21 | 0.43 | 0.67 | 0.77 |
| 21 | 1.10 | Rb 83% | 1.64 | 0.80 | 1.98 | 1.47 |
| 22 | 1.12 | Rb 80% | 0.98 | 0.79 | 1.76 | 1.17 |
| 23 | 1.17 | Rb 78% | 1.96 | 1.68 | 1.84 | 1.83 |
| 24 | 1.19 | Rb 70% | 0.92 | 0.22 | 1.26 | 0.80 |
| 25 | 1.22 | Rb 73% | 1.30 | 1.15 | 1.80 | 1.42 |
| 26 | 1.27 | Rb 82% | 1.24 | 1.19 | 0.87 | 1.10 |
| 27 | 1.30 | Rb 75% | 2.73 | 2.76 | 1.21 | 2.23 |
| 28 | 1.32 | Rb 64% | 1.76 | 0.60 | 1.17 | 1.18 |
| 29 | 1.36 | Rb 83% | 3.73 | 3.14 | 1.64 | 2.84 |
| 30 | 1.38 | Rb 67% | 0.13 | 0.28 | 1.04 | 0.48 |
| 31 | 1.42 | Rb 75% | 1.34 | 0.70 | 1.53 | 1.19 |
| 32 | 1.44 | Rb 73% | 1.93 | 1.75 | 1.94 | 1.87 |
| 33 | 1.49 | Rb 78% | 0.63 | 0.93 | 0.96 | 0.84 |
| 34 | 1.51 | Rb 59% | 1.75 | 1.25 | 1.21 | 1.40 |
| 35 | 1.54 | Rb 60% | 0.96 | 1.02 | 0.56 | 0.85 |
| 36 | 1.57 | Rb 80% | 2.30 | 1.51 | 0.97 | 1.59 |
| 37 | 1.65 | Rb 79% | 1.25 | 1.25 | 1.00 | 1.16 |
| 38 | 1.66 | Rb 64% | 1.62 | 1.29 | 1.13 | 1.35 |
| 39 | 1.68 | Rb 71% | 2.52 | 2.49 | 1.00 | 2.00 |
| 40 | 1.72 | Rb 71% | 1.37 | 1.16 | 0.60 | 1.04 |
| 41 | 1.76 | Rb 70% | 1.79 | 1.11 | 0.67 | 1.19 |
| 42 | 1.81 | Rb 67% | 0.82 | 1.23 | 0.89 | 0.98 |
| 43 | 1.83 | Rb 62% | 1.55 | 0.52 | 1.10 | 1.06 |
| 44 | 1.87 | Rb 80% | 1.05 | 0.83 | 1.42 | 1.10 |
| 45 | 1.88 | Rb 83% | 1.04 | 0.83 | 0.50 | 0.79 |
| 46 | 1.89 | Rb 60% | 0.43 | 1.13 | 0.11 | 0.56 |
| 47 | 1.91 | Rb 77% | 1.56 | 1.45 | 0.54 | 1.18 |
| 48 | 1.93 | Rb 82% | 1.13 | 1.28 | 0.90 | 1.10 |
| 49 | 1.95 | Rb 77% | 1.62 | 1.36 | 0.05 | 1.01 |
| 50 | 1.99 | Rb 70% | 1.07 | 1.42 | 0.39 | 0.96 |
| 51 | 2.04 | Rb 63% | 1.20 | 0.70 | 0.54 | 0.82 |
| 52 | 2.05 | Rb 48% | 0.90 | 0.64 | 0.83 | 0.79 |
| 53 | 2.09 | Rb 68% | 0.26 | 0.97 | 0.54 | 0.59 |
| 54 | 2.13 | Rb 70% | 0.33 | 1.27 | 0.39 | 0.67 |
| 55 | 2.20 | Rb 74% | 0.75 | 0.59 | 1.10 | 0.81 |
| 56 | 2.22 | Rb 59% | 1.62 | 0.50 | 0.28 | 0.80 |
| 57 | 2.25 | Rb 61% | 0.94 | 1.12 | 1.10 | 1.05 |
| 58 | 2.27 | Rb 47% | 1.33 | 0.80 | 0.83 | 0.99 |
| 59 | 2.31 | Rb 60% | 1.28 | 1.31 | 0.69 | 1.09 |
| 60 | 2.31 | Rb 55% | 0.77 | 0.08 | 0.65 | 0.50 |
| 61 | 2.42 | Sr 37% | −0.10 | 0.58 | 0.34 | 0.28 |
| 62 | 2.45 | Rb 41% | 0.66 | 0.53 | 0.69 | 0.62 |
| 63 | 2.49 | Sr 37% | 0.13 | 0.53 | 0.34 | 0.33 |
| 64 | 2.52 | Sr 40% | 0.63 | 0.89 | 0.66 | 0.73 |
| 65 | 2.64 | Sr 59% | 0.23 | 0.33 | 0.66 | 0.41 |
| 66 | 2.67 | Sr 67% | 0.24 | 0.16 | 0.86 | 0.42 |
| 67 | 2.71 | Sr 54% | 0.05 | 0.59 | 0.81 | 0.48 |
| 68 | 2.73 | Sr 52% | 0.53 | 1.08 | 0.70 | 0.77 |
| 69 | 2.81 | Sr 70% | 0.35 | 0.92 | 0.52 | 0.60 |
| 70 | 2.83 | Sr 63% | 0.23 | 0.75 | 0.48 | 0.49 |
| 71 | 2.89 | Sr 63% | 0.37 | 0.32 | 0.45 | 0.38 |
| 72 | 2.97 | Sr 52% | 0.25 | 0.73 | 0.52 | 0.50 |
| 73 | 2.98 | Sr 45% | 0.28 | 0.85 | 0.89 | 0.68 |
| 74 | 3.04 | Sr 60% | 0.57 | 1.15 | 0.50 | 0.74 |
| 75 | 3.07 | Sr 48% | 0.37 | 0.61 | 0.80 | 0.59 |
| 76 | 3.11 | Sr 52% | 0.41 | 0.61 | 0.36 | 0.46 |
| 77 | 3.17 | Sr 62% | 0.20 | 0.36 | 0.55 | 0.37 |
| 78 | 3.19 | As 47% | 0.37 | 0.63 | 0.80 | 0.60 |
| 79 | 3.26 | Sr 45% | 0.00 | 0.48 | 0.88 | 0.45 |
| 80 | 3.32 | Sr 49% | 0.56 | 0.74 | 0.56 | 0.62 |
| 81 | 3.35 | As 53% | 0.32 | 0.67 | 0.73 | 0.57 |
| 82 | 3.35 | Sr 66% | 0.48 | 0.72 | 0.36 | 0.52 |
| 83 | 3.41 | As 48% | 0.33 | 0.49 | 0.68 | 0.50 |
| 84 | 3.43 | As 47% | 0.55 | 0.59 | 0.76 | 0.63 |
| 85 | 3.46 | As 52% | 0.59 | 0.86 | 0.73 | 0.73 |
| 86 | 3.52 | Sr 53% | 0.37 | 0.49 | 0.51 | 0.46 |
| 87 | 3.55 | Sr 55% | 0.57 | 0.93 | 0.64 | 0.72 |
| 88 | 3.58 | As 47% | 0.44 | 0.73 | 0.70 | 0.62 |
| 89 | 3.62 | Sr 62% | 0.51 | 0.83 | 0.52 | 0.62 |
| 90 | 3.65 | Sr 51% | 0.14 | 0.85 | 0.83 | 0.61 |
| 91 | 3.71 | Sr 54% | 0.51 | 0.82 | 0.38 | 0.57 |
| 92 | 3.75 | Sr 49% | 0.34 | 0.82 | 0.65 | 0.60 |
| 93 | 3.78 | As 61% | 0.63 | 0.70 | 0.74 | 0.69 |
| 94 | 3.83 | As 57% | 0.89 | 0.83 | 0.72 | 0.81 |
| 95 | 3.85 | Sr 47% | 0.73 | 0.59 | 0.57 | 0.63 |
| 96 | 3.90 | As 50% | 0.37 | 0.75 | 0.59 | 0.57 |
| 97 | 3.96 | Sr 48% | 0.66 | 0.77 | 0.53 | 0.65 |
| 98 | 4.05 | Sr 63% | 0.51 | 0.85 | 0.51 | 0.63 |
| 99 | 4.12 | Sr 63% | 0.64 | 0.97 | 0.37 | 0.66 |
| 100 | 4.18 | Sr 65% | 0.56 | 1.03 | 0.41 | 0.67 |
| 101 | 4.23 | Sr 64% | 0.69 | 0.93 | 0.30 | 0.64 |
| 102 | 4.32 | Sr 66% | 0.80 | 0.77 | 0.36 | 0.64 |
| 103 | 4.35 | Sr 68% | 0.40 | 0.52 | 0.27 | 0.40 |
| 104 | 4.44 | Sr 73% | 0.58 | 0.71 | 0.33 | 0.54 |
| 105 | 4.57 | Sr 78% | 0.65 | 0.57 | 0.41 | 0.54 |
| 106 | 4.63 | Sr 71% | 0.86 | 0.53 | 0.41 | 0.60 |
| 107 | 4.70 | Sr 71% | 0.44 | 0.53 | 0.39 | 0.45 |
| 108 | 4.77 | Sr 69% | 0.43 | 0.53 | 0.37 | 0.44 |
| 109 | 4.87 | Sr 76% | 0.72 | 0.78 | 0.26 | 0.59 |
| 110 | 4.91 | Sr 75% | 0.66 | 0.58 | 0.35 | 0.53 |
| 111 | 4.95 | Sr 80% | 0.67 | 0.95 | 0.37 | 0.66 |
| 112 | 4.99 | Sr 79% | 0.73 | 0.51 | 0.27 | 0.50 |
| 113 | 5.11 | Sr 92% | 0.59 | 0.42 | 0.27 | 0.43 |
| 114 | 5.24 | Sr 74% | 0.67 | 0.21 | 0.31 | 0.40 |
| 115 | 5.28 | Sr 84% | 0.60 | 0.58 | 0.19 | 0.46 |
| 116 | 5.29 | Sr 77% | 1.08 | 0.42 | 0.24 | 0.58 |
| 117 | 5.44 | Sr 73% | 1.05 | 0.99 | 0.27 | 0.77 |
| 118 | 5.47 | Sr 82% | 0.84 | 0.66 | 0.20 | 0.57 |
| 119 | 5.58 | Sr 92% | 0.40 | 0.53 | 0.21 | 0.38 |
| 120 | 5.67 | Sr 89% | 0.64 | 0.61 | 0.22 | 0.49 |
| 121 | 6.10 | As 56% | 0.61 | 0.54 | 0.46 | 0.54 |
| 122 | 6.46 | N 67% | 0.22 | −0.49 | 0.47 | 0.07 |
| 123 | 7.05 | N 85% | 0.71 | 0.57 | 0.29 | 0.52 |
| 124 | 7.47 | N 89% | −0.76 | 0.06 | −0.19 | −0.30 |
| 125 | 8.07 | N 91% | 0.85 | 0.47 | −0.09 | 0.41 |
| 126 | 8.42 | N 90% | 0.75 | 1.15 | 0.06 | 0.65 |
| 127 | 8.80 | N 94% | 0.24 | 0.28 | 0.31 | 0.28 |
| 128 | 9.09 | N 94% | 0.46 | 0.47 | 0.14 | 0.36 |
| 129 | 9.39 | N 94% | 0.34 | 0.61 | 0.12 | 0.36 |
| 130 | 9.73 | N 95% | 0.63 | 1.44 | −0.01 | 0.69 |
| 131 | 9.85 | N 92% | 0.45 | 0.62 | 0.12 | 0.40 |
| 132 | 10.03 | N 93% | 0.31 | 0.39 | 0.13 | 0.27 |
| 133 | 10.62 | N 94% | 0.47 | 1.28 | 0.12 | 0.62 |
| 134 | 11.02 | N 92% | 0.41 | 0.54 | 0.13 | 0.36 |
| 135 | 11.20 | N 94% | 0.82 | 0.95 | 0.17 | 0.65 |
| 136 | 11.65 | N 96% | 0.93 | 1.33 | 0.07 | 0.78 |
| 137 | 12.58 | N 94% | 0.93 | 0.76 | 0.12 | 0.61 |
| 138 | 12.77 | N 96% | 0.56 | 0.60 | 0.13 | 0.43 |
| 139 | 13.23 | N 97% | 0.53 | 0.29 | 0.15 | 0.33 |
| 140 | 13.43 | N 96% | 0.62 | 0.61 | 0.14 | 0.46 |
| 141 | 13.55 | N 97% | 0.41 | 0.21 | 0.12 | 0.25 |
| 142 | 22.47 | N 100% | 0.05 | 0.07 | 0.00 | 0.04 |
| 143 | 32.54 | N 100% | −0.02 | 0.26 | −0.02 | 0.07 |
| 144 | 33.21 | N 100% | 0.43 | −0.12 | 0.08 | 0.13 |

Over the whole mesh, with the branches numbered by frequency at each wave vector:

| Branch | Range (THz) | Mean γ | Its standard deviation | Heat capacity at 300 K (k) | Mostly |
| --- | --- | --- | --- | --- | --- |
| 1 | 0.10 to 0.55 | 1.11 | 1.35 | 1.000 | Rb 55% |
| 2 | 0.17 to 0.63 | 0.23 | 1.38 | 0.999 | Rb 68% |
| 3 | 0.23 to 0.66 | 0.37 | 1.43 | 0.999 | Rb 73% |
| 4 | 0.48 to 0.72 | 1.25 | 1.09 | 0.999 | Rb 79% |
| 5 | 0.56 to 0.74 | 1.26 | 0.62 | 0.999 | Rb 85% |
| 6 | 0.63 to 0.76 | 1.51 | 0.62 | 0.999 | Rb 86% |
| 7 | 0.68 to 0.79 | 1.62 | 0.65 | 0.999 | Rb 87% |
| 8 | 0.71 to 0.81 | 1.62 | 0.70 | 0.999 | Rb 87% |
| 9 | 0.74 to 0.84 | 1.95 | 0.74 | 0.999 | Rb 87% |
| 10 | 0.78 to 0.85 | 1.70 | 0.63 | 0.999 | Rb 88% |
| 11 | 0.81 to 0.88 | 1.60 | 0.68 | 0.998 | Rb 88% |
| 12 | 0.83 to 0.91 | 1.57 | 0.58 | 0.998 | Rb 87% |
| 13 | 0.85 to 0.92 | 1.59 | 0.51 | 0.998 | Rb 86% |
| 14 | 0.88 to 0.95 | 1.77 | 0.49 | 0.998 | Rb 85% |
| 15 | 0.90 to 0.97 | 2.15 | 0.43 | 0.998 | Rb 86% |
| 16 | 0.93 to 1.01 | 2.05 | 0.52 | 0.998 | Rb 84% |
| 17 | 0.96 to 1.05 | 2.03 | 0.50 | 0.998 | Rb 83% |
| 18 | 0.98 to 1.08 | 1.84 | 0.50 | 0.998 | Rb 81% |
| 19 | 1.00 to 1.12 | 1.48 | 0.39 | 0.998 | Rb 78% |
| 20 | 1.03 to 1.15 | 1.52 | 0.39 | 0.997 | Rb 77% |
| 21 | 1.08 to 1.17 | 1.64 | 0.40 | 0.997 | Rb 78% |
| 22 | 1.10 to 1.20 | 1.55 | 0.32 | 0.997 | Rb 77% |
| 23 | 1.13 to 1.22 | 1.55 | 0.32 | 0.997 | Rb 77% |
| 24 | 1.17 to 1.25 | 1.54 | 0.30 | 0.997 | Rb 74% |
| 25 | 1.19 to 1.28 | 1.42 | 0.26 | 0.997 | Rb 74% |
| 26 | 1.23 to 1.30 | 1.42 | 0.30 | 0.997 | Rb 74% |
| 27 | 1.27 to 1.33 | 1.46 | 0.25 | 0.996 | Rb 74% |
| 28 | 1.29 to 1.37 | 1.47 | 0.28 | 0.996 | Rb 74% |
| 29 | 1.34 to 1.40 | 1.51 | 0.34 | 0.996 | Rb 73% |
| 30 | 1.36 to 1.44 | 1.45 | 0.32 | 0.996 | Rb 72% |
| 31 | 1.39 to 1.48 | 1.33 | 0.37 | 0.996 | Rb 72% |
| 32 | 1.43 to 1.51 | 1.32 | 0.36 | 0.995 | Rb 74% |
| 33 | 1.48 to 1.55 | 1.16 | 0.29 | 0.995 | Rb 72% |
| 34 | 1.51 to 1.58 | 1.02 | 0.27 | 0.995 | Rb 70% |
| 35 | 1.54 to 1.60 | 1.24 | 0.24 | 0.995 | Rb 75% |
| 36 | 1.57 to 1.64 | 1.13 | 0.25 | 0.995 | Rb 72% |
| 37 | 1.60 to 1.66 | 1.23 | 0.29 | 0.994 | Rb 73% |
| 38 | 1.63 to 1.68 | 1.18 | 0.29 | 0.994 | Rb 72% |
| 39 | 1.65 to 1.71 | 1.23 | 0.34 | 0.994 | Rb 70% |
| 40 | 1.69 to 1.75 | 0.99 | 0.20 | 0.994 | Rb 71% |
| 41 | 1.73 to 1.77 | 0.98 | 0.21 | 0.993 | Rb 72% |
| 42 | 1.74 to 1.81 | 1.03 | 0.29 | 0.993 | Rb 68% |
| 43 | 1.78 to 1.84 | 1.12 | 0.20 | 0.993 | Rb 68% |
| 44 | 1.82 to 1.88 | 1.07 | 0.19 | 0.993 | Rb 70% |
| 45 | 1.84 to 1.90 | 0.92 | 0.21 | 0.993 | Rb 71% |
| 46 | 1.87 to 1.92 | 1.01 | 0.19 | 0.992 | Rb 71% |
| 47 | 1.89 to 1.94 | 0.97 | 0.31 | 0.992 | Rb 69% |
| 48 | 1.91 to 1.96 | 0.98 | 0.22 | 0.992 | Rb 68% |
| 49 | 1.95 to 2.01 | 0.89 | 0.16 | 0.992 | Rb 66% |
| 50 | 1.97 to 2.04 | 0.88 | 0.17 | 0.991 | Rb 61% |
| 51 | 2.00 to 2.08 | 0.83 | 0.15 | 0.991 | Rb 58% |
| 52 | 2.04 to 2.10 | 0.72 | 0.14 | 0.991 | Rb 57% |
| 53 | 2.08 to 2.14 | 0.79 | 0.11 | 0.991 | Rb 58% |
| 54 | 2.13 to 2.19 | 0.71 | 0.14 | 0.990 | Rb 54% |
| 55 | 2.16 to 2.25 | 0.63 | 0.20 | 0.990 | Rb 53% |
| 56 | 2.19 to 2.30 | 0.65 | 0.21 | 0.989 | Rb 50% |
| 57 | 2.22 to 2.31 | 0.68 | 0.25 | 0.989 | Rb 50% |
| 58 | 2.24 to 2.34 | 0.70 | 0.25 | 0.989 | Rb 49% |
| 59 | 2.27 to 2.39 | 0.73 | 0.19 | 0.988 | Rb 45% |
| 60 | 2.30 to 2.45 | 0.57 | 0.16 | 0.988 | Rb 42% |
| 61 | 2.34 to 2.49 | 0.54 | 0.15 | 0.988 | Sr 43% |
| 62 | 2.39 to 2.56 | 0.52 | 0.13 | 0.987 | Sr 44% |
| 63 | 2.45 to 2.60 | 0.49 | 0.14 | 0.987 | Sr 46% |
| 64 | 2.50 to 2.63 | 0.59 | 0.10 | 0.986 | Sr 45% |
| 65 | 2.54 to 2.68 | 0.65 | 0.12 | 0.986 | Sr 50% |
| 66 | 2.61 to 2.72 | 0.55 | 0.19 | 0.985 | Sr 53% |
| 67 | 2.67 to 2.79 | 0.55 | 0.12 | 0.984 | Sr 53% |
| 68 | 2.73 to 2.82 | 0.57 | 0.18 | 0.984 | Sr 53% |
| 69 | 2.77 to 2.87 | 0.71 | 0.11 | 0.983 | Sr 55% |
| 70 | 2.83 to 2.91 | 0.67 | 0.10 | 0.983 | Sr 57% |
| 71 | 2.86 to 2.96 | 0.57 | 0.14 | 0.982 | Sr 62% |
| 72 | 2.91 to 3.02 | 0.66 | 0.13 | 0.981 | Sr 52% |
| 73 | 2.95 to 3.08 | 0.67 | 0.10 | 0.981 | Sr 55% |
| 74 | 3.01 to 3.11 | 0.66 | 0.11 | 0.980 | Sr 53% |
| 75 | 3.05 to 3.14 | 0.64 | 0.10 | 0.980 | Sr 53% |
| 76 | 3.10 to 3.19 | 0.64 | 0.09 | 0.979 | Sr 48% |
| 77 | 3.15 to 3.25 | 0.62 | 0.07 | 0.979 | Sr 51% |
| 78 | 3.18 to 3.29 | 0.62 | 0.09 | 0.978 | Sr 50% |
| 79 | 3.26 to 3.32 | 0.59 | 0.08 | 0.977 | Sr 48% |
| 80 | 3.29 to 3.37 | 0.65 | 0.06 | 0.977 | Sr 51% |
| 81 | 3.33 to 3.41 | 0.62 | 0.07 | 0.976 | Sr 50% |
| 82 | 3.35 to 3.46 | 0.60 | 0.07 | 0.976 | Sr 48% |
| 83 | 3.39 to 3.50 | 0.60 | 0.07 | 0.975 | Sr 48% |
| 84 | 3.42 to 3.55 | 0.62 | 0.05 | 0.975 | Sr 48% |
| 85 | 3.45 to 3.56 | 0.57 | 0.07 | 0.974 | Sr 50% |
| 86 | 3.50 to 3.60 | 0.58 | 0.06 | 0.974 | Sr 51% |
| 87 | 3.54 to 3.64 | 0.62 | 0.04 | 0.973 | Sr 52% |
| 88 | 3.58 to 3.71 | 0.60 | 0.04 | 0.972 | Sr 51% |
| 89 | 3.61 to 3.74 | 0.61 | 0.04 | 0.972 | Sr 51% |
| 90 | 3.65 to 3.78 | 0.59 | 0.07 | 0.971 | Sr 50% |
| 91 | 3.71 to 3.80 | 0.62 | 0.06 | 0.970 | Sr 50% |
| 92 | 3.75 to 3.83 | 0.63 | 0.04 | 0.970 | Sr 49% |
| 93 | 3.78 to 3.85 | 0.65 | 0.05 | 0.969 | As 48% |
| 94 | 3.81 to 3.91 | 0.65 | 0.07 | 0.969 | As 48% |
| 95 | 3.84 to 3.95 | 0.67 | 0.09 | 0.968 | Sr 48% |
| 96 | 3.87 to 3.98 | 0.66 | 0.07 | 0.968 | Sr 50% |
| 97 | 3.94 to 4.02 | 0.56 | 0.06 | 0.967 | Sr 53% |
| 98 | 3.98 to 4.09 | 0.57 | 0.06 | 0.966 | Sr 61% |
| 99 | 4.07 to 4.15 | 0.58 | 0.05 | 0.964 | Sr 63% |
| 100 | 4.16 to 4.21 | 0.62 | 0.05 | 0.964 | Sr 61% |
| 101 | 4.22 to 4.29 | 0.57 | 0.10 | 0.962 | Sr 70% |
| 102 | 4.27 to 4.38 | 0.58 | 0.07 | 0.961 | Sr 65% |
| 103 | 4.35 to 4.41 | 0.54 | 0.07 | 0.960 | Sr 69% |
| 104 | 4.40 to 4.46 | 0.54 | 0.02 | 0.959 | Sr 70% |
| 105 | 4.43 to 4.59 | 0.52 | 0.03 | 0.958 | Sr 77% |
| 106 | 4.51 to 4.67 | 0.60 | 0.05 | 0.956 | Sr 77% |
| 107 | 4.54 to 4.69 | 0.48 | 0.05 | 0.955 | Sr 74% |
| 108 | 4.59 to 4.79 | 0.49 | 0.09 | 0.954 | Sr 76% |
| 109 | 4.63 to 4.87 | 0.52 | 0.11 | 0.953 | Sr 77% |
| 110 | 4.68 to 4.92 | 0.62 | 0.09 | 0.952 | Sr 77% |
| 111 | 4.80 to 4.96 | 0.55 | 0.06 | 0.950 | Sr 77% |
| 112 | 4.90 to 5.05 | 0.50 | 0.06 | 0.949 | Sr 79% |
| 113 | 4.97 to 5.12 | 0.50 | 0.08 | 0.948 | Sr 85% |
| 114 | 5.06 to 5.25 | 0.49 | 0.03 | 0.945 | Sr 79% |
| 115 | 5.22 to 5.28 | 0.46 | 0.06 | 0.943 | Sr 78% |
| 116 | 5.26 to 5.36 | 0.48 | 0.05 | 0.942 | Sr 79% |
| 117 | 5.32 to 5.45 | 0.61 | 0.06 | 0.940 | Sr 80% |
| 118 | 5.43 to 5.49 | 0.55 | 0.05 | 0.939 | Sr 74% |
| 119 | 5.52 to 5.58 | 0.43 | 0.06 | 0.937 | Sr 86% |
| 120 | 5.55 to 5.67 | 0.49 | 0.07 | 0.935 | Sr 83% |
| 121 | 6.07 to 6.11 | 0.52 | 0.01 | 0.925 | As 57% |
| 122 | 6.29 to 6.47 | 0.09 | 0.01 | 0.918 | N 69% |
| 123 | 7.06 to 7.20 | 0.25 | 0.17 | 0.898 | N 84% |
| 124 | 7.47 to 7.70 | −0.22 | 0.05 | 0.886 | N 89% |
| 125 | 8.00 to 8.09 | 0.51 | 0.09 | 0.873 | N 92% |
| 126 | 8.42 to 8.59 | 0.61 | 0.02 | 0.859 | N 90% |
| 127 | 8.73 to 8.90 | 0.28 | 0.02 | 0.850 | N 94% |
| 128 | 8.95 to 9.09 | 0.34 | 0.02 | 0.843 | N 94% |
| 129 | 9.35 to 9.42 | 0.29 | 0.04 | 0.832 | N 94% |
| 130 | 9.73 to 9.80 | 0.52 | 0.15 | 0.819 | N 93% |
| 131 | 9.82 to 9.94 | 0.43 | 0.11 | 0.816 | N 93% |
| 132 | 9.90 to 10.07 | 0.33 | 0.13 | 0.812 | N 92% |
| 133 | 10.55 to 10.68 | 0.60 | 0.02 | 0.790 | N 94% |
| 134 | 10.93 to 11.05 | 0.50 | 0.08 | 0.778 | N 93% |
| 135 | 11.21 to 11.47 | 0.69 | 0.03 | 0.767 | N 94% |
| 136 | 11.66 to 11.98 | 0.76 | 0.01 | 0.748 | N 96% |
| 137 | 12.37 to 12.57 | 0.57 | 0.01 | 0.726 | N 95% |
| 138 | 12.77 to 13.10 | 0.42 | 0.01 | 0.708 | N 96% |
| 139 | 13.21 to 13.28 | 0.28 | 0.04 | 0.697 | N 97% |
| 140 | 13.37 to 13.44 | 0.41 | 0.02 | 0.691 | N 96% |
| 141 | 13.55 to 13.72 | 0.34 | 0.04 | 0.682 | N 97% |
| 142 | 22.47 to 22.48 | 0.04 | 0.00 | 0.375 | N 100% |
| 143 | 32.51 to 32.54 | 0.07 | 0.00 | 0.150 | N 100% |
| 144 | 33.21 to 33.22 | 0.13 | 0.00 | 0.140 | N 100% |

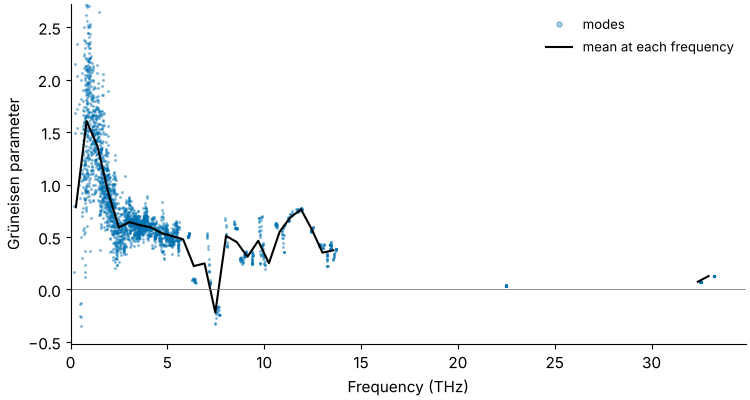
The volume Grüneisen parameters of 2,500 modes of S8 picked at random from the mesh, of which 30 lie outside the plot. A positive one softens as the crystal swells. Modes with a negative one hold 1.5% of the heat capacity at 300 K.

#### Expansion to first order

Warming at a fixed cell builds up a thermal pressure, positive in compression, whose slope with temperature is Σ c·γᵢ/V over the modes, where c is a mode's heat capacity. Letting the cell yield turns that into α = S·Σ c·γ/V. At 300 K, Cv = 2.8197 k per atom and V = 39.454 Å³ per atom, so Cv/V = 0.9867 MPa/K.

| Direction | γ, weighted by heat capacity | Thermal pressure's slope (MPa/K) | α (10⁻⁶/K) |
| --- | --- | --- | --- |
| xx | 0.985 | 0.972 | 23.52 |
| yy | 0.786 | 0.776 | 12.35 |
| zz | 0.760 | 0.750 | 45.09 |
| yz | 0.050 | 0.049 | 15.52 |
| xz | 0.037 | 0.037 | 16.73 |
| xy | 0.204 | 0.202 | 18.36 |

The first three add up to a volume coefficient of 81.0×10⁻⁶/K, and the shears are engineering strains. The tensor's principal values are 7.0, 23.2, 50.8×10⁻⁶/K. Zero-point motion alone swells the static cell by 0.50% in volume. The heat capacity at constant pressure adds T·V·α·C·α, which is 0.0611 k per atom at 300 K.

| T (K) | γ = αBV/Cv | α along a (10⁻⁶/K) | along b | along c | α volume | Volume over the static one (%) | Cp (J/(K mol of atoms)) |
| --- | --- | --- | --- | --- | --- | --- | --- |
| 30 | 1.207 | 12.04 | 2.16 | 24.18 | 41.53 | 0.553 | 8.025 |
| 40 | 1.106 | 14.42 | 3.76 | 28.92 | 50.64 | 0.600 | 10.685 |
| 50 | 1.040 | 16.10 | 5.05 | 32.22 | 57.14 | 0.654 | 12.839 |
| 75 | 0.947 | 18.71 | 7.27 | 36.87 | 66.84 | 0.810 | 16.519 |
| 100 | 0.899 | 20.20 | 8.65 | 38.96 | 71.88 | 0.984 | 18.743 |
| 125 | 0.870 | 21.17 | 9.60 | 39.99 | 74.85 | 1.168 | 20.213 |
| 150 | 0.850 | 21.85 | 10.29 | 40.53 | 76.77 | 1.358 | 21.247 |
| 200 | 0.826 | 22.71 | 11.17 | 41.03 | 79.02 | 1.748 | 22.583 |
| 250 | 0.813 | 23.20 | 11.68 | 41.24 | 80.24 | 2.146 | 23.399 |
| 300 | 0.804 | 23.51 | 12.00 | 41.33 | 80.96 | 2.549 | 23.953 |
| 350 | 0.798 | 23.72 | 12.21 | 41.39 | 81.42 | 2.955 | 24.360 |
| 400 | 0.793 | 23.86 | 12.35 | 41.42 | 81.74 | 3.363 | 24.676 |
| 450 | 0.790 | 23.96 | 12.45 | 41.44 | 81.96 | 3.773 | 24.935 |
| 500 | 0.787 | 24.04 | 12.52 | 41.45 | 82.12 | 4.183 | 25.153 |
| 600 | 0.784 | 24.15 | 12.62 | 41.46 | 82.34 | 5.005 | 25.512 |

Under 30 K the mesh is too coarse for the few modes that count. By 700 K the strain from warming has passed 1.7% in the mean or 3% in one direction, and a theory of first order gives no value.

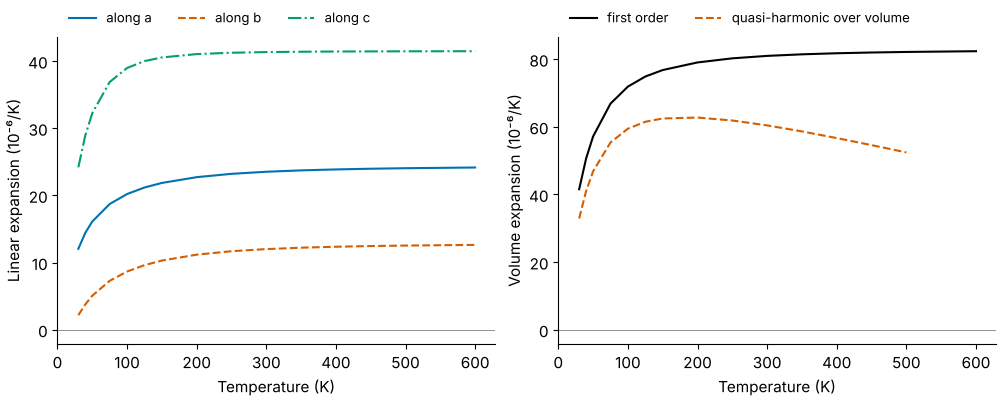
The coefficients of thermal expansion of S8, along the conventional cell's axes to first order (left) and of its volume (right). The first-order curves end before the strain from warming passes 1.7% in the mean or 3% in one direction. The quasi-harmonic curve ends where its least free energy leaves the volumes in the fit, or at 1,000 K.

#### The quasi-harmonic approximation over volume

At each of these volumes the cell's shape and the atoms were relaxed in the static potential, and the phonons were calculated again. Energies are in meV per atom, the static one being measured from the static minimum.

| Change (%) | Volume (Å³/atom) | Static energy | Static pressure (GPa) | Lowest mode (THz) | Mean (THz) | Phonons' free energy at 0 K | 300 K | 600 K | 900 K | In the fit |
| --- | --- | --- | --- | --- | --- | --- | --- | --- | --- | --- |
| −3.5 | 38.073 | 1.75 | 0.424 | 0.11 | 4.348 | 26.97 | −54.24 | −220.75 | −426.87 | yes |
| −2.0 | 38.665 | 0.55 | 0.231 | 0.11 | 4.315 | 26.77 | −55.14 | −222.50 | −429.49 | yes |
| −1.0 | 39.060 | 0.13 | 0.110 | 0.11 | 4.294 | 26.64 | −55.69 | −223.57 | −431.08 | yes |
| 0.0 | 39.454 | 0.00 | 0.000 | 0.10 | 4.272 | 26.50 | −56.43 | −225.02 | −433.25 | yes |
| 1.0 | 39.849 | 0.11 | −0.094 | 0.10 | 4.254 | 26.39 | −57.00 | −226.14 | −434.93 | yes |
| 2.0 | 40.243 | 0.43 | −0.171 | 0.10 | 4.238 | 26.29 | −57.45 | −227.03 | −436.25 | yes |
| 3.5 | 40.835 | 1.24 | −0.261 | 0.08 | 4.220 | 26.18 | −57.94 | −227.99 | −437.67 | yes |
| 5.0 | 41.427 | 2.38 | −0.368 | 0.10 | 4.218 | 26.16 | −57.52 | −227.13 | −436.39 | no |
| 7.0 | 42.216 | 4.21 | −0.466 | 0.11 | 4.247 | 26.35 | −55.86 | −223.82 | −431.42 | no |
| 9.5 | 43.202 | 7.54 | −0.690 | 0.12 | 4.216 | 26.15 | −56.38 | −224.80 | −432.89 | no |

Modes that are imaginary or under 0.1 THz are left out of the sums, and take their entropy with them. So the fit uses the longest run of volumes round the static one in which a real lowest mode keeps a third of its frequency, the share that is left out changes by under 0.05%, the cell relaxed, and the results lie on smooth curves.

The static energy is fitted by a third-order Birch–Murnaghan curve, which gives the calculated pressures within 0.02 GPa, and the phonons' free energy by a parabola, which misses it at 300 K by at most 0.132 meV per atom. Their sum F is least at the equilibrium volume. There B = V·∂²F/∂V², α = (∂s/∂V)/B with s the entropy, and Cp = Cv + T·V·B·α².

| T (K) | Volume (Å³/atom) | B (GPa) | α volume (10⁻⁶/K) | The same to first order | Cp (J/(K mol of atoms)) |
| --- | --- | --- | --- | --- | --- |
| 0 | 39.6530 | 9.7 | 0.0 | 0.0 | 0.000 |
| 50 | 39.7027 | 9.6 | 46.8 | 57.1 | 12.853 |
| 75 | 39.7538 | 9.6 | 55.4 | 66.8 | 16.513 |
| 100 | 39.8111 | 9.6 | 59.4 | 71.9 | 18.716 |
| 125 | 39.8718 | 9.5 | 61.5 | 74.9 | 20.164 |
| 150 | 39.9333 | 9.5 | 62.4 | 76.8 | 21.174 |
| 200 | 40.0589 | 9.4 | 62.7 | 79.0 | 22.457 |
| 250 | 40.1839 | 9.4 | 61.9 | 80.2 | 23.216 |
| 300 | 40.3068 | 9.4 | 60.4 | 81.0 | 23.707 |
| 350 | 40.4269 | 9.4 | 58.6 | 81.4 | 24.046 |
| 400 | 40.5436 | 9.4 | 56.7 | 81.7 | 24.291 |
| 450 | 40.6569 | 9.5 | 54.6 | 82.0 | 24.472 |
| 500 | 40.7660 | 9.5 | 52.4 | 82.1 | 24.610 |

By 600 K the least free energy has left the volumes in the fit, and no value is given.

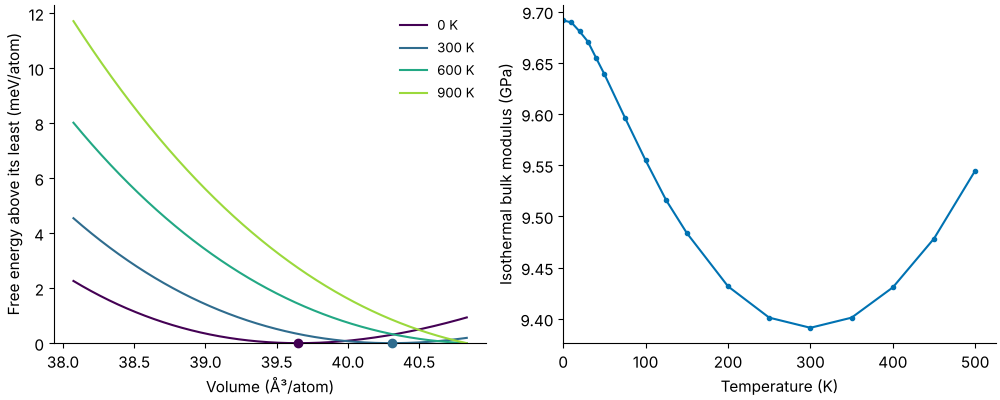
The fitted quasi-harmonic free energy of S8 against volume, each curve measured from its own lowest value, with a dot on each minimum that lies inside the range (left). The bulk modulus is the curvature at the minimum (right).

#### Error bars

The first-order calculation was repeated with a supercell of 480 atoms, a mesh of 8×4×4 and strains of ±1.0%. Its lowest mode is 0.14 THz. At 300 K the two runs give the following.

| Run | α along a (10⁻⁶/K) | along b | along c | α volume | γ = αBV/Cv | Static B (GPa) | Cp (J/(K mol of atoms)) | Entropy (J/(K mol of atoms)) |
| --- | --- | --- | --- | --- | --- | --- | --- | --- |
| Main | 23.51 | 12.00 | 41.33 | 80.96 | 0.80 | 9.80 | 23.95 | 45.00 |
| Repeated | 21.18 | 7.87 | 57.98 | 88.05 | 0.89 | 9.96 | 24.08 | 45.00 |

The fit over volume was repeated without an outer volume.

| Fit | B (GPa) | α volume (10⁻⁶/K) |
| --- | --- | --- |
| All volumes | 9.39 | 60.40 |
| Without the smallest | 10.78 | 49.68 |

| Value | Source | Arithmetic | Change |
| --- | --- | --- | --- |
| Volume expansion, first order (10⁻⁶/K) | supercell, mesh and strain | 88.05 − 80.96 | 7.09 |
| Volume expansion, first order (10⁻⁶/K) | the two theories | 60.40 − 80.96 | −20.56 |
| Volume expansion, quasi-harmonic over volume (10⁻⁶/K) | the two theories | 80.96 − 60.40 | 20.56 |
| Volume expansion, quasi-harmonic over volume (10⁻⁶/K) | the fit's range | 49.68 − 60.40 | −10.72 |
| Grüneisen parameter, αBV/Cv | supercell, mesh and strain | 0.89 − 0.80 | 0.09 |
| Grüneisen parameter, αBV/Cv | the two theories | −20.56 × 0.0099, which is BV/Cv in 10⁶ K | −0.20 |
| Cp (J/(K mol of atoms)) | supercell, mesh and strain | 24.08 − 23.95 | 0.13 |
| Cp (J/(K mol of atoms)) | the expansion's bar | 2 × 21.75/80.96 × 0.51, which is Cp − Cv | 0.27 |
| Vibrational entropy (J/(K mol of atoms)) | supercell, mesh and strain | 45.00 − 45.00 | 0.00 |
| Static bulk modulus (GPa) | supercell, mesh and strain | 9.96 − 9.80 | 0.16 |
| Bulk modulus, quasi-harmonic over volume (GPa) | the fit's range | 10.78 − 9.39 | 1.39 |

A value's bar is the root of the sum of the squares of its changes, and at least one in the last place that is printed.

### The polymorph's values

| At 300 K | Value | Error bar | The bar covers |
| --- | --- | --- | --- |
| Volume expansion, first order (10⁻⁶/K) | 81.0 | ±21.7 | supercell, mesh and strain; the two theories |
| Volume expansion, quasi-harmonic over volume (10⁻⁶/K) | 60.4 | ±23.2 | the two theories; the fit's range |
| Grüneisen parameter, αBV/Cv | 0.80 | ±0.22 | supercell, mesh and strain; the two theories |
| Cp (J/(K mol of atoms)) | 23.95 | ±0.30 | supercell, mesh and strain; the expansion's bar |
| Vibrational entropy (J/(K mol of atoms)) | 45.00 | ±0.01 | supercell, mesh and strain |
| Static bulk modulus (GPa) | 9.8 | ±0.2 | supercell, mesh and strain |
| Bulk modulus, quasi-harmonic over volume (GPa) | 9.4 | ±1.4 | the fit's range |
| Cp (J/(g K)) | 0.330 | ±0.004 | supercell, mesh and strain; the expansion's bar |
| Debye temperature of the hot limit, from the mean square frequency (K) | 399 | not calculated | nothing |

The linear expansion of S8 at 300 K, to first order and in 10⁻⁶/K, is:

| Run | Along a | Along b | Along c | Least principal value | Middle | Greatest |
| --- | --- | --- | --- | --- | --- | --- |
| Main | 23.5 | 12.0 | 41.3 | 7.0 | 23.2 | 50.8 |
| Repeated with other settings | 21.2 | 7.9 | 58.0 | −2.2 | 27.7 | 62.6 |

As a test, six supercells were drawn from the harmonic phonons' own distribution of displacements, with zero-point motion. This is the rms force that the harmonic constants miss in them, as a share of the whole, at the first of 100, 300 and 600 K where it passes 40%. The test's supercell is smaller than the phonons', and has harmonic constants of its own. A large share need not shift an element's mean frequency much.

| T (K) | All atoms of S8 | N | As | Rb | Sr |
| --- | --- | --- | --- | --- | --- |
| 600 | 46% | 50% | 41% | 47% | 43% |

No bar covers anharmonicity beyond the quasi-harmonic level or the functional's error. Over all directions, the two runs' linear expansions of S8 differ by up to 24.4 × 10⁻⁶/K, or 56% of the range of the main run's principal values, so the anisotropy isn't resolved. In S8 46% of the rms force at 600 K isn't harmonic, so its values at that temperature and above are rough. No separate long-range electric term is added to the phonons, so the splitting of longitudinal from transverse optical modes is missing at Γ and rough near it. Values above room temperature assume that the phase survives. The electrons' heat capacity is left out.

The route over volume fits a parabola to the phonons' free energy and entropy. On the same volumes, other polynomials give:

| T (K) | Fit | Volume expansion (10⁻⁶/K) | Bulk modulus (GPa) |
| --- | --- | --- | --- |
| 300 | Parabola, as above | 60.4 | 9.4 |
| 300 | Cubic | 40.1 | 13.5 |
| 300 | Quartic | 40.6 | 13.3 |
| 400 | Parabola, as above | 56.7 | 9.4 |
| 400 | Cubic | 29.6 | 16.1 |
| 400 | Quartic | 30.6 | 15.5 |

So these quasi-harmonic values hang on the fit's order, which no bar covers. The higher orders also follow the noise more, so they don't replace the parabola's.

## Powder patterns and thermal motion of polymorph S8

DFT here is VASP in r²SCAN+rVV10.

The phonons here are calculated in the learned interatomic potential that was used for the structure search.

A powder pattern is how a laboratory would recognise the phase. The lines' places follow from the cell by Bragg's law, λ = 2d sin θ, and their strengths from the structure factor F = Σ f·exp(−2π² g·U·g)·exp(2πi g·r), summed over the atoms. Here g is the reciprocal vector of length 1/d, r an atom's place, U its tensor of mean square displacements, and f its scattering strength. For X-rays f starts at the atomic number and falls with sin θ/λ, and for neutrons it's a fixed length, which doesn't grow with the atomic number. Both come from standard tables for neutral, natural atoms. The wavelength is set to λ = 1.5406 Å (copper Kα₁) throughout.

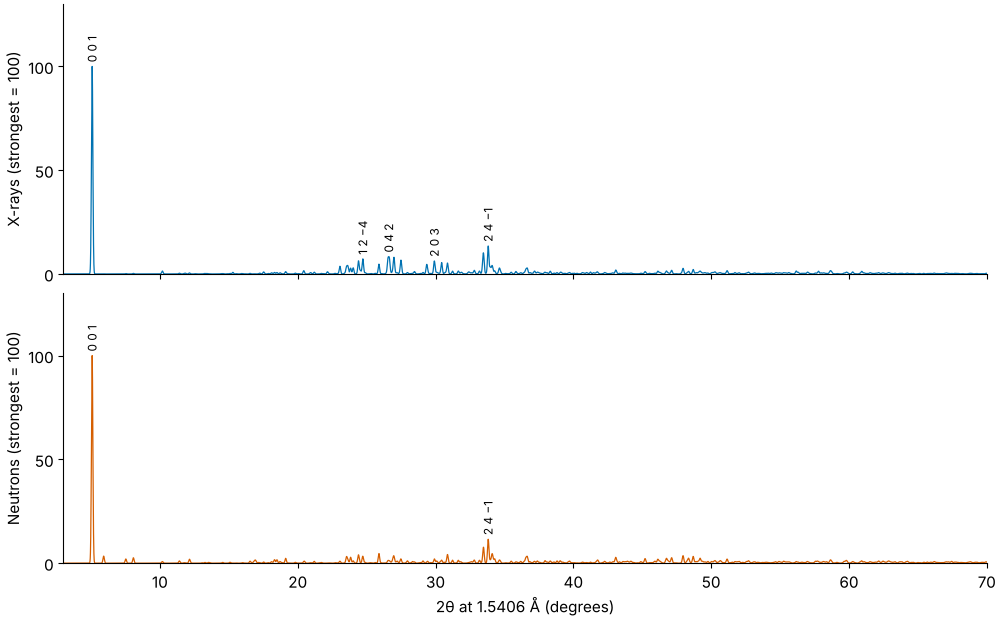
The calculated powder pattern of S8, for X-rays (top) and neutrons (bottom). Lines are given a full width of 0.12°, and some strong peaks are labelled, in the conventional cell of S8, by the reflection that adds the most at their top.

### Polymorph S8

DFT's static cell, in P1, has a = 7.525, b = 14.896 and c = 17.335 Å, with α = 94.2°, β = 97.6° and γ = 90.9°. The thermal strain comes from the learned potential's phonons in twelve strained cells. To first order it is the elastic compliance times Σ E·γ/V, where E is a mode's energy with its zero-point part, γ its Grüneisen tensor and V the volume. At 300 K that gives 0.76%, 0.41% and 1.25% along a, b and c. The cell then has a = 7.583, b = 14.958 and c = 17.552 Å, with α = 94.0°, β = 97.3° and γ = 90.6°, which is 2.6% larger in volume. The fractional coordinates are left as DFT's.

#### Thermal motion

An atom of mass m has U = Σ E·e·e*/(m·ω²), averaged over the mesh's wave vectors and summed over the branches, where E is a mode's energy with its zero-point part and e the atom's part of its eigenvector. These come from the learned potential's harmonic phonons, on a mesh of 12×6×6. A finite mesh misses a little of the longest waves' motion. At 300 K the distinct sites have the following, in Å², with B = 8π²U for the mean.

| Element and Wyckoff letter | x | y | z | Least U | Middle | Greatest | Mean U | B |
| --- | --- | --- | --- | --- | --- | --- | --- | --- |
| N a | 0.8462 | 0.0240 | 0.4254 | 0.0132 | 0.0179 | 0.0255 | 0.0189 | 1.49 |
| N a | 0.1475 | 0.4420 | 0.5663 | 0.0131 | 0.0171 | 0.0243 | 0.0182 | 1.43 |
| N a | 0.6073 | 0.2070 | 0.5315 | 0.0174 | 0.0227 | 0.0284 | 0.0229 | 1.80 |
| N a | 0.4266 | 0.2842 | 0.4401 | 0.0157 | 0.0262 | 0.0342 | 0.0254 | 2.00 |
| N a | 0.8874 | 0.5338 | 0.4184 | 0.0128 | 0.0169 | 0.0245 | 0.0181 | 1.43 |
| N a | 0.1315 | 0.9433 | 0.5801 | 0.0132 | 0.0167 | 0.0279 | 0.0193 | 1.52 |
| N a | 0.5763 | 0.2767 | 0.4884 | 0.0144 | 0.0157 | 0.0269 | 0.0190 | 1.50 |
| N a | 0.1262 | 0.1911 | 0.5663 | 0.0135 | 0.0144 | 0.0283 | 0.0187 | 1.48 |
| As a | 0.3206 | 0.0086 | 0.3182 | 0.0143 | 0.0202 | 0.0345 | 0.0230 | 1.82 |
| As a | 0.6777 | 0.4455 | 0.6920 | 0.0170 | 0.0182 | 0.0279 | 0.0211 | 1.66 |
| As a | 0.8725 | 0.7736 | 0.2982 | 0.0157 | 0.0202 | 0.0264 | 0.0208 | 1.64 |
| As a | 0.1388 | 0.6980 | 0.6981 | 0.0160 | 0.0217 | 0.0305 | 0.0227 | 1.80 |
| As a | 0.5378 | 0.7297 | 0.5146 | 0.0194 | 0.0210 | 0.1057 | 0.0487 | 3.85 |
| As a | 0.3370 | 0.5124 | 0.2947 | 0.0158 | 0.0209 | 0.0283 | 0.0217 | 1.71 |
| As a | 0.6690 | 0.9904 | 0.7048 | 0.0195 | 0.0217 | 0.0253 | 0.0222 | 1.75 |
| As a | 0.8609 | 0.2689 | 0.3060 | 0.0158 | 0.0178 | 0.0280 | 0.0205 | 1.62 |
| Rb a | 0.7053 | 0.4673 | 0.8926 | 0.0376 | 0.0736 | 0.0984 | 0.0699 | 5.52 |
| Rb a | 0.8632 | 0.0037 | 0.2496 | 0.0268 | 0.0332 | 0.0370 | 0.0323 | 2.55 |
| Rb a | 0.1541 | 0.0058 | 0.7597 | 0.0359 | 0.0526 | 0.1386 | 0.0757 | 5.98 |
| Rb a | 0.2942 | 0.7743 | 0.2353 | 0.0321 | 0.0453 | 0.0626 | 0.0467 | 3.68 |
| Rb a | 0.7107 | 0.6848 | 0.7583 | 0.0350 | 0.0408 | 0.0647 | 0.0468 | 3.70 |
| Rb a | 0.7740 | 0.7455 | 0.1037 | 0.0348 | 0.0829 | 0.0958 | 0.0712 | 5.62 |
| Rb a | 0.1468 | 0.4774 | 0.7556 | 0.0276 | 0.0350 | 0.0495 | 0.0374 | 2.95 |
| Rb a | 0.3037 | 0.0042 | 0.1214 | 0.0463 | 0.0868 | 0.1114 | 0.0815 | 6.43 |
| Rb a | 0.7128 | 0.9751 | 0.9000 | 0.0355 | 0.0895 | 0.1099 | 0.0783 | 6.18 |
| Rb a | 0.8721 | 0.4927 | 0.2335 | 0.0295 | 0.0368 | 0.0484 | 0.0382 | 3.02 |
| Rb a | 0.2283 | 0.7462 | 0.8946 | 0.0367 | 0.0849 | 0.1099 | 0.0772 | 6.09 |
| Rb a | 0.3070 | 0.2701 | 0.2539 | 0.0319 | 0.0369 | 0.0452 | 0.0380 | 3.00 |
| Rb a | 0.7039 | 0.2197 | 0.7627 | 0.0292 | 0.0592 | 0.1095 | 0.0660 | 5.21 |
| Rb a | 0.7768 | 0.2381 | 0.1121 | 0.0378 | 0.0837 | 0.1029 | 0.0748 | 5.91 |
| Rb a | 0.2341 | 0.2420 | 0.9379 | 0.0949 | 0.1135 | 0.1420 | 0.1168 | 9.22 |
| Rb a | 0.3089 | 0.5130 | 0.1018 | 0.0393 | 0.0864 | 0.1116 | 0.0791 | 6.24 |
| Sr a | 0.6279 | 0.8973 | 0.4004 | 0.0133 | 0.0150 | 0.0314 | 0.0199 | 1.57 |
| Sr a | 0.8973 | 0.3140 | 0.5775 | 0.0123 | 0.0137 | 0.0301 | 0.0187 | 1.48 |
| Sr a | 0.1113 | 0.1568 | 0.4196 | 0.0129 | 0.0180 | 0.0228 | 0.0179 | 1.41 |
| Sr a | 0.3790 | 0.5636 | 0.6043 | 0.0137 | 0.0164 | 0.0295 | 0.0199 | 1.57 |
| Sr a | 0.6250 | 0.1382 | 0.3881 | 0.0118 | 0.0133 | 0.0246 | 0.0166 | 1.31 |
| Sr a | 0.9019 | 0.5551 | 0.5656 | 0.0141 | 0.0155 | 0.0230 | 0.0175 | 1.38 |
| Sr a | 0.0913 | 0.9151 | 0.4316 | 0.0132 | 0.0154 | 0.0241 | 0.0176 | 1.39 |
| Sr a | 0.3575 | 0.3173 | 0.5926 | 0.0112 | 0.0141 | 0.0240 | 0.0164 | 1.30 |
| Sr a | 0.6398 | 0.4058 | 0.3936 | 0.0125 | 0.0142 | 0.0304 | 0.0190 | 1.50 |
| Sr a | 0.8888 | 0.8398 | 0.6126 | 0.0139 | 0.0165 | 0.0361 | 0.0222 | 1.75 |
| Sr a | 0.1278 | 0.6450 | 0.3989 | 0.0141 | 0.0161 | 0.0327 | 0.0209 | 1.65 |
| Sr a | 0.3647 | 0.0751 | 0.5822 | 0.0125 | 0.0156 | 0.0405 | 0.0229 | 1.80 |
| Sr a | 0.6535 | 0.6366 | 0.3722 | 0.0114 | 0.0136 | 0.0255 | 0.0168 | 1.33 |
| Sr a | 0.8901 | 0.0695 | 0.5674 | 0.0119 | 0.0156 | 0.0222 | 0.0165 | 1.31 |
| Sr a | 0.1252 | 0.4145 | 0.4201 | 0.0135 | 0.0153 | 0.0214 | 0.0167 | 1.32 |
| Sr a | 0.3668 | 0.8443 | 0.6326 | 0.0123 | 0.0153 | 0.0268 | 0.0182 | 1.43 |

| T (K) | Mean U of N | Mean U of As | Mean U of Rb | Mean U of Sr |
| --- | --- | --- | --- | --- |
| 0 | 0.0045 | 0.0028 | 0.0049 | 0.0021 |
| 100 | 0.0084 | 0.0088 | 0.0219 | 0.0066 |
| 200 | 0.0140 | 0.0169 | 0.0430 | 0.0125 |
| 300 | 0.0200 | 0.0251 | 0.0644 | 0.0186 |
| 400 | 0.0262 | 0.0333 | 0.0857 | 0.0247 |
| 600 | 0.0387 | 0.0499 | 0.1285 | 0.0370 |
| 900 | 0.0577 | 0.0748 | 0.1927 | 0.0554 |

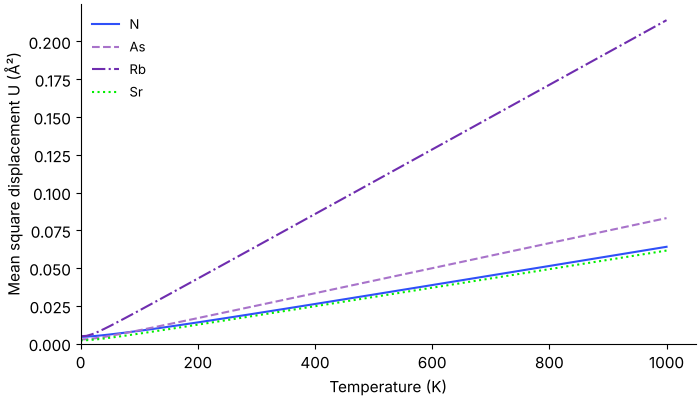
The harmonic mean square displacement along one direction in S8, averaged over directions and over each element's atoms. What remains at 0 K is zero-point motion.

#### The strongest X-ray line, worked through

For 0 0 1, d = 17.3673 Å, so 2θ = 5.08° and sin θ/λ = 0.0288 per Å. Each element's sum is over its atoms in the calculated cell of 48, and holds their phases and thermal factors.

| Element | f (electrons) | Sum, real part | Imaginary part |
| --- | --- | --- | --- |
| N | 6.92 | −7.363 | −0.105 |
| As | 32.74 | −3.281 | 0.829 |
| Rb | 36.62 | 6.763 | 0.335 |
| Sr | 37.57 | −13.137 | 0.225 |

Adding f times each sum gives |F| = 407.0 electrons. The line's strength is |F|² times the number of equivalent reflections, 2, times the Lorentz and polarisation factor (1 + cos²2θ)/(sin²θ·cos θ) = 1013.7. Neutrons have the same form without the factor 1 + cos²2θ.

#### Lines

From 2θ = 3.1° to 70°, 60 distinct reflections reach 1% of the strongest for X-rays or for neutrons. Reflections that overlap are listed apart.

| h k l | d (Å) | 2θ (°) | Equivalents | X-ray F (electrons) | X-ray strength (strongest = 100) | Neutron F (fm) | Neutron strength (strongest = 100) |
| --- | --- | --- | --- | --- | --- | --- | --- |
| 0 0 1 | 17.3673 | 5.08 | 2 | 407.0 | 100.0 | 135.0 | 100.0 |
| 0 1 0 | 14.9196 | 5.92 | 2 | 10.3 | 0.0 | 28.9 | 3.4 |
| 0 1 −1 | 11.7359 | 7.53 | 2 | 26.1 | 0.2 | 28.3 | 2.0 |
| 0 1 1 | 10.9400 | 8.08 | 2 | 33.2 | 0.3 | 34.5 | 2.6 |
| 0 0 2 | 8.6836 | 10.18 | 2 | 97.4 | 1.4 | 23.7 | 0.8 |
| 0 1 −2 | 7.7477 | 11.41 | 2 | 54.7 | 0.4 | 31.2 | 1.1 |
| 0 1 2 | 7.2838 | 12.14 | 2 | 66.3 | 0.5 | 42.4 | 1.7 |
| 1 2 1 | 4.8392 | 18.32 | 2 | 126.0 | 0.7 | 62.2 | 1.7 |
| 1 2 −2 | 4.7937 | 18.49 | 2 | 122.9 | 0.7 | 62.0 | 1.6 |
| −1 2 2 | 4.6370 | 19.12 | 2 | 164.3 | 1.1 | 76.5 | 2.3 |
| 0 0 4 | 4.3418 | 20.44 | 2 | 207.6 | 1.6 | 40.3 | 0.6 |
| −1 2 3 | 4.0086 | 22.16 | 2 | 186.0 | 1.1 | 13.6 | 0.1 |
| 1 −2 3 | 3.8531 | 23.06 | 2 | 362.6 | 3.7 | 58.1 | 0.9 |
| 2 0 −1 | 3.7761 | 23.54 | 2 | 337.5 | 3.1 | 105.8 | 3.0 |
| 2 0 0 | 3.7605 | 23.64 | 2 | 355.6 | 3.4 | 72.1 | 1.4 |
| 0 4 0 | 3.7299 | 23.84 | 2 | 326.8 | 2.8 | 104.9 | 2.8 |
| 0 4 −1 | 3.7010 | 24.03 | 2 | 338.0 | 2.9 | 65.7 | 1.1 |
| 1 2 3 | 3.6439 | 24.41 | 2 | 486.5 | 5.9 | 116.0 | 3.3 |
| 2 0 −2 | 3.6231 | 24.55 | 2 | 249.4 | 1.5 | 25.4 | 0.2 |
| 1 2 −4 | 3.5988 | 24.72 | 2 | 486.8 | 5.8 | 117.5 | 3.3 |
| 0 4 1 | 3.5948 | 24.75 | 2 | 263.6 | 1.7 | 9.0 | 0.0 |
| −1 2 4 | 3.4384 | 25.89 | 2 | 451.1 | 4.5 | 143.3 | 4.5 |
| 2 0 −3 | 3.3547 | 26.55 | 2 | 567.0 | 6.7 | 73.5 | 1.1 |
| 0 4 2 | 3.3422 | 26.65 | 2 | 573.0 | 6.8 | 67.6 | 1.0 |
| 1 −2 4 | 3.3074 | 26.94 | 2 | 265.9 | 1.4 | 85.2 | 1.5 |
| 2 0 2 | 3.3010 | 26.99 | 2 | 578.4 | 6.8 | 98.9 | 2.0 |
| 0 4 −3 | 3.2419 | 27.49 | 2 | 546.5 | 5.8 | 88.6 | 1.5 |
| −1 4 2 | 3.1324 | 28.47 | 2 | 253.5 | 1.2 | 55.8 | 0.6 |
| 2 0 −4 | 3.0405 | 29.35 | 2 | 363.8 | 2.2 | 32.2 | 0.2 |
| 0 4 3 | 3.0389 | 29.37 | 2 | 349.8 | 2.1 | 24.3 | 0.1 |
| 2 0 3 | 2.9847 | 29.91 | 2 | 603.8 | 5.9 | 99.2 | 1.6 |
| 0 4 −4 | 2.9340 | 30.44 | 2 | 591.5 | 5.5 | 92.7 | 1.4 |
| 0 0 6 | 2.8945 | 30.87 | 2 | 580.7 | 5.1 | 161.6 | 4.1 |
| 1 −2 5 | 2.8617 | 31.23 | 2 | 286.6 | 1.2 | 89.0 | 1.2 |
| 1 0 −6 | 2.8246 | 31.65 | 2 | 303.7 | 1.3 | 94.6 | 1.3 |
| 1 2 5 | 2.7272 | 32.81 | 2 | 338.5 | 1.5 | 96.5 | 1.3 |
| 1 2 −6 | 2.6975 | 33.19 | 2 | 321.1 | 1.3 | 95.7 | 1.3 |
| 2 0 4 | 2.6788 | 33.42 | 2 | 452.1 | 2.6 | 68.0 | 0.6 |
| 2 −4 0 | 2.6743 | 33.48 | 2 | 814.4 | 8.4 | 228.2 | 7.1 |
| 2 4 −1 | 2.6482 | 33.82 | 2 | 1034.3 | 13.3 | 293.0 | 11.4 |
| 0 4 −5 | 2.6369 | 33.97 | 2 | 464.9 | 2.7 | 66.0 | 0.6 |
| 2 −4 1 | 2.6275 | 34.10 | 2 | 523.5 | 3.3 | 164.8 | 3.6 |
| 2 4 0 | 2.6228 | 34.16 | 2 | 318.6 | 1.2 | 116.2 | 1.8 |
| 2 4 −2 | 2.6130 | 34.29 | 2 | 343.9 | 1.4 | 125.0 | 2.0 |
| −1 2 6 | 2.5890 | 34.62 | 2 | 418.7 | 2.1 | 86.8 | 1.0 |
| 0 4 5 | 2.4565 | 36.55 | 2 | 435.7 | 2.0 | 139.2 | 2.2 |
| 2 0 −6 | 2.4494 | 36.66 | 2 | 453.7 | 2.1 | 137.7 | 2.2 |
| 3 0 −3 | 2.4154 | 37.19 | 2 | 332.9 | 1.1 | 73.6 | 0.6 |
| 0 4 −6 | 2.3696 | 37.94 | 2 | 243.0 | 0.6 | 96.6 | 1.0 |
| 1 6 3 | 2.0987 | 43.07 | 2 | 302.1 | 0.7 | 108.9 | 1.0 |
| 3 2 −5 | 2.0973 | 43.10 | 2 | 323.8 | 0.8 | 110.3 | 1.0 |
| −2 4 6 | 2.0043 | 45.20 | 2 | 356.3 | 0.8 | 146.8 | 1.7 |
| 2 4 5 | 1.9661 | 46.13 | 2 | 444.3 | 1.2 | 149.4 | 1.7 |
| 2 4 −7 | 1.9418 | 46.74 | 2 | 441.8 | 1.2 | 151.9 | 1.7 |
| 2 −4 6 | 1.9265 | 47.14 | 2 | 434.2 | 1.1 | 135.5 | 1.3 |
| 4 0 −1 | 1.8953 | 47.96 | 2 | 651.6 | 2.4 | 214.4 | 3.3 |
| 4 0 0 | 1.8802 | 48.37 | 2 | 442.5 | 1.1 | 161.8 | 1.8 |
| 0 8 −1 | 1.8684 | 48.70 | 2 | 606.7 | 2.0 | 205.5 | 2.9 |
| 0 8 −2 | 1.8505 | 49.20 | 2 | 432.1 | 1.0 | 164.3 | 1.8 |
| 2 −4 7 | 1.7839 | 51.16 | 2 | 380.2 | 0.7 | 136.5 | 1.2 |

### Limits

As a test, six supercells were drawn from the harmonic phonons' own distribution of displacements, with zero-point motion. This is the rms force that the harmonic constants miss in them, as a share of the whole, at the first of 100, 300 and 600 K where it passes 40%. The test's supercell is smaller than the phonons', and has harmonic constants of its own. A large share need not shift an element's mean frequency much.

| T (K) | All atoms of S8 | N | As | Rb | Sr |
| --- | --- | --- | --- | --- | --- |
| 600 | 46% | 50% | 41% | 47% | 43% |

Texture, absorption, anomalous scattering and diffuse scattering are left out. In S8 46% of the rms force at 600 K isn't harmonic, so its values at that temperature and above are rough. No separate long-range electric term is added to the phonons, so the splitting of longitudinal from transverse optical modes is missing at Γ and rough near it.

## Local structure and the atoms' vibrations of polymorph S8

The phonons here are calculated in the learned interatomic potential that was used for the structure search.

Total scattering and X-ray absorption fine structure see distances between atoms, blurred by vibration. Neighbours tend to move together, so the blur is less than their separate motions would give. For two atoms joined by the unit vector d, the mean square relative displacement is σ² = d·U₁·d + d·U₂·d − 2⟨(d·u₁)(d·u₂)⟩, where U is an atom's own mean square displacement and the last term is summed over all the phonons with their phases.

### Polymorph S8

The phonons are the learned potential's, from a supercell of 1008 atoms and a mesh of 12×6×6 wave vectors. Distances are those of its static structure, with no thermal expansion.

#### Near contacts

Each row is a set of contacts that symmetry makes equal, in the first shell of its two elements. Two elements are listed if their shortest distance is within 1.25 times the larger of their nearest-neighbour distances. A shell ends at the widest gap in their distances that begins within 1.35 times the shortest. σ² is in Å². The last column is the share of the two atoms' separate motion at 300 K that their moving together removes.

| Pair | Length (Å) | In the primitive cell | σ² at 20 K | σ² at 100 K | σ² at 200 K | σ² at 300 K | σ² at 450 K | σ² at 600 K | Correlation |
| --- | --- | --- | --- | --- | --- | --- | --- | --- | --- |
| N–N | 1.328 | 1 | 0.0022 | 0.0022 | 0.0022 | 0.0023 | 0.0024 | 0.0027 | 95% |
| N–N | 1.332 | 1 | 0.0022 | 0.0023 | 0.0023 | 0.0023 | 0.0025 | 0.0027 | 95% |
| Rb–N | 3.058 | 1 | 0.0066 | 0.0098 | 0.0159 | 0.0226 | 0.0330 | 0.0436 | 59% |
| Rb–N | 3.145 | 1 | 0.0079 | 0.0135 | 0.0230 | 0.0332 | 0.0490 | 0.0649 | 49% |
| Rb–N | 3.168 | 1 | 0.0085 | 0.0167 | 0.0300 | 0.0439 | 0.0650 | 0.0862 | 36% |
| Rb–N | 3.200 | 1 | 0.0073 | 0.0118 | 0.0199 | 0.0286 | 0.0420 | 0.0556 | 50% |
| Rb–N | 3.257 | 1 | 0.0082 | 0.0154 | 0.0270 | 0.0393 | 0.0580 | 0.0770 | 41% |
| Sr–N | 2.444 | 1 | 0.0037 | 0.0039 | 0.0047 | 0.0059 | 0.0080 | 0.0103 | 78% |
| Sr–N | 2.447 | 1 | 0.0038 | 0.0040 | 0.0048 | 0.0060 | 0.0082 | 0.0105 | 78% |
| Sr–N | 2.454 | 1 | 0.0044 | 0.0047 | 0.0060 | 0.0077 | 0.0107 | 0.0139 | 76% |
| Sr–N | 2.461 | 1 | 0.0038 | 0.0041 | 0.0051 | 0.0065 | 0.0089 | 0.0114 | 76% |
| Sr–N | 2.477 | 1 | 0.0040 | 0.0045 | 0.0058 | 0.0076 | 0.0105 | 0.0136 | 73% |
| Sr–N | 2.480 | 1 | 0.0041 | 0.0044 | 0.0053 | 0.0068 | 0.0093 | 0.0120 | 85% |
| Sr–N | 2.481 | 1 | 0.0044 | 0.0047 | 0.0060 | 0.0078 | 0.0108 | 0.0140 | 75% |
| Sr–N | 2.486 | 1 | 0.0039 | 0.0042 | 0.0053 | 0.0067 | 0.0093 | 0.0119 | 74% |
| Sr–N | 2.515 | 1 | 0.0046 | 0.0049 | 0.0063 | 0.0082 | 0.0114 | 0.0148 | 81% |
| Sr–N | 2.515 | 1 | 0.0047 | 0.0051 | 0.0067 | 0.0088 | 0.0123 | 0.0160 | 72% |
| Sr–N | 2.516 | 1 | 0.0040 | 0.0043 | 0.0055 | 0.0070 | 0.0097 | 0.0125 | 74% |
| Sr–N | 2.517 | 1 | 0.0049 | 0.0056 | 0.0075 | 0.0100 | 0.0142 | 0.0185 | 69% |
| Sr–N | 2.517 | 1 | 0.0044 | 0.0048 | 0.0062 | 0.0081 | 0.0113 | 0.0147 | 70% |
| Sr–N | 2.525 | 1 | 0.0047 | 0.0051 | 0.0066 | 0.0086 | 0.0120 | 0.0156 | 81% |
| Sr–N | 2.527 | 1 | 0.0040 | 0.0044 | 0.0056 | 0.0072 | 0.0099 | 0.0128 | 72% |
| Sr–N | 2.530 | 1 | 0.0044 | 0.0052 | 0.0072 | 0.0096 | 0.0136 | 0.0177 | 67% |
| Sr–N | 2.531 | 1 | 0.0044 | 0.0051 | 0.0070 | 0.0092 | 0.0130 | 0.0169 | 68% |
| Sr–N | 2.549 | 1 | 0.0049 | 0.0054 | 0.0070 | 0.0093 | 0.0131 | 0.0170 | 82% |
| Sr–N | 2.553 | 1 | 0.0045 | 0.0051 | 0.0068 | 0.0090 | 0.0126 | 0.0163 | 66% |
| Sr–N | 2.556 | 1 | 0.0057 | 0.0064 | 0.0089 | 0.0121 | 0.0172 | 0.0225 | 76% |
| Sr–N | 2.611 | 1 | 0.0052 | 0.0061 | 0.0086 | 0.0116 | 0.0165 | 0.0216 | 62% |
| Sr–N | 2.614 | 1 | 0.0054 | 0.0067 | 0.0097 | 0.0133 | 0.0190 | 0.0250 | 59% |
| Sr–N | 2.632 | 1 | 0.0052 | 0.0059 | 0.0081 | 0.0109 | 0.0155 | 0.0203 | 78% |
| Sr–N | 2.635 | 1 | 0.0038 | 0.0042 | 0.0054 | 0.0069 | 0.0095 | 0.0123 | 80% |
| Sr–N | 2.641 | 1 | 0.0048 | 0.0052 | 0.0069 | 0.0091 | 0.0128 | 0.0167 | 72% |
| Sr–N | 2.645 | 1 | 0.0051 | 0.0065 | 0.0096 | 0.0132 | 0.0189 | 0.0248 | 56% |
| Sr–N | 2.659 | 1 | 0.0036 | 0.0040 | 0.0050 | 0.0064 | 0.0088 | 0.0113 | 81% |
| Sr–N | 2.675 | 1 | 0.0052 | 0.0057 | 0.0078 | 0.0105 | 0.0149 | 0.0195 | 69% |
| Sr–N | 2.689 | 1 | 0.0057 | 0.0072 | 0.0106 | 0.0147 | 0.0212 | 0.0278 | 53% |
| Sr–N | 2.698 | 1 | 0.0042 | 0.0050 | 0.0072 | 0.0098 | 0.0140 | 0.0183 | 75% |
| Sr–N | 2.711 | 1 | 0.0042 | 0.0050 | 0.0074 | 0.0101 | 0.0144 | 0.0188 | 74% |
| Sr–N | 2.782 | 1 | 0.0075 | 0.0107 | 0.0175 | 0.0249 | 0.0365 | 0.0482 | 44% |
| Sr–N | 2.783 | 1 | 0.0067 | 0.0089 | 0.0138 | 0.0195 | 0.0284 | 0.0374 | 62% |
| Sr–N | 2.797 | 1 | 0.0075 | 0.0119 | 0.0200 | 0.0287 | 0.0421 | 0.0558 | 22% |
| Sr–N | 2.807 | 1 | 0.0063 | 0.0086 | 0.0135 | 0.0190 | 0.0276 | 0.0363 | 48% |
| Sr–N | 2.912 | 1 | 0.0070 | 0.0110 | 0.0184 | 0.0265 | 0.0389 | 0.0514 | 27% |
| Sr–N | 2.953 | 1 | 0.0074 | 0.0124 | 0.0211 | 0.0305 | 0.0450 | 0.0596 | 15% |
| Sr–N | 3.001 | 1 | 0.0078 | 0.0145 | 0.0257 | 0.0375 | 0.0554 | 0.0735 | 8% |
| Sr–N | 3.091 | 1 | 0.0091 | 0.0184 | 0.0333 | 0.0488 | 0.0724 | 0.0961 | −9% |
| Rb–As | 3.318 | 1 | 0.0040 | 0.0068 | 0.0122 | 0.0178 | 0.0265 | 0.0352 | 75% |
| Rb–As | 3.327 | 1 | 0.0040 | 0.0067 | 0.0119 | 0.0175 | 0.0259 | 0.0344 | 74% |
| Rb–As | 3.356 | 1 | 0.0041 | 0.0070 | 0.0126 | 0.0184 | 0.0274 | 0.0364 | 70% |
| Rb–As | 3.368 | 1 | 0.0041 | 0.0071 | 0.0128 | 0.0188 | 0.0280 | 0.0372 | 69% |
| Rb–As | 3.373 | 1 | 0.0043 | 0.0074 | 0.0133 | 0.0196 | 0.0291 | 0.0386 | 71% |
| Rb–As | 3.383 | 1 | 0.0045 | 0.0084 | 0.0154 | 0.0227 | 0.0338 | 0.0449 | 73% |
| Rb–As | 3.443 | 1 | 0.0046 | 0.0090 | 0.0165 | 0.0244 | 0.0363 | 0.0482 | 54% |
| Rb–As | 3.453 | 1 | 0.0043 | 0.0083 | 0.0152 | 0.0224 | 0.0334 | 0.0443 | 50% |
| Rb–As | 3.456 | 1 | 0.0047 | 0.0090 | 0.0166 | 0.0245 | 0.0365 | 0.0485 | 62% |
| Rb–As | 3.471 | 1 | 0.0046 | 0.0086 | 0.0157 | 0.0232 | 0.0345 | 0.0459 | 56% |
| Rb–As | 3.480 | 1 | 0.0049 | 0.0097 | 0.0180 | 0.0266 | 0.0397 | 0.0528 | 53% |
| Rb–As | 3.502 | 1 | 0.0047 | 0.0092 | 0.0169 | 0.0249 | 0.0371 | 0.0493 | 45% |
| Rb–As | 3.505 | 1 | 0.0048 | 0.0098 | 0.0182 | 0.0269 | 0.0401 | 0.0533 | 46% |
| Rb–As | 3.534 | 1 | 0.0051 | 0.0106 | 0.0197 | 0.0292 | 0.0434 | 0.0578 | 46% |
| Rb–As | 3.551 | 1 | 0.0052 | 0.0108 | 0.0202 | 0.0299 | 0.0446 | 0.0593 | 42% |
| Rb–As | 3.567 | 1 | 0.0052 | 0.0115 | 0.0215 | 0.0319 | 0.0475 | 0.0632 | 38% |
| Rb–As | 3.613 | 1 | 0.0059 | 0.0137 | 0.0258 | 0.0383 | 0.0572 | 0.0762 | 35% |
| Rb–As | 3.624 | 1 | 0.0070 | 0.0185 | 0.0356 | 0.0530 | 0.0792 | 0.1054 | 27% |
| Rb–As | 3.627 | 1 | 0.0067 | 0.0173 | 0.0330 | 0.0491 | 0.0734 | 0.0978 | 31% |
| Rb–As | 3.637 | 1 | 0.0062 | 0.0150 | 0.0285 | 0.0424 | 0.0633 | 0.0842 | 30% |
| Rb–As | 3.640 | 1 | 0.0060 | 0.0146 | 0.0277 | 0.0411 | 0.0614 | 0.0817 | 32% |
| Rb–As | 3.659 | 1 | 0.0058 | 0.0128 | 0.0241 | 0.0357 | 0.0533 | 0.0709 | 35% |
| Sr–As | 2.977 | 1 | 0.0023 | 0.0029 | 0.0046 | 0.0064 | 0.0094 | 0.0124 | 84% |
| Sr–As | 2.995 | 1 | 0.0024 | 0.0031 | 0.0049 | 0.0070 | 0.0102 | 0.0134 | 84% |
| Sr–As | 3.032 | 1 | 0.0025 | 0.0032 | 0.0051 | 0.0072 | 0.0106 | 0.0139 | 77% |
| Sr–As | 3.052 | 1 | 0.0026 | 0.0034 | 0.0054 | 0.0077 | 0.0113 | 0.0150 | 76% |
| Sr–As | 3.080 | 1 | 0.0027 | 0.0036 | 0.0058 | 0.0084 | 0.0123 | 0.0162 | 75% |
| Sr–As | 3.092 | 1 | 0.0030 | 0.0041 | 0.0068 | 0.0098 | 0.0145 | 0.0192 | 75% |
| Sr–As | 3.118 | 1 | 0.0031 | 0.0045 | 0.0077 | 0.0111 | 0.0163 | 0.0217 | 72% |
| Sr–As | 3.119 | 1 | 0.0029 | 0.0040 | 0.0066 | 0.0094 | 0.0139 | 0.0184 | 72% |
| Sr–As | 3.135 | 1 | 0.0031 | 0.0045 | 0.0076 | 0.0110 | 0.0162 | 0.0214 | 70% |
| Sr–As | 3.148 | 1 | 0.0030 | 0.0042 | 0.0070 | 0.0101 | 0.0149 | 0.0197 | 69% |
| Sr–As | 3.153 | 1 | 0.0034 | 0.0052 | 0.0089 | 0.0130 | 0.0192 | 0.0255 | 71% |
| Sr–As | 3.158 | 1 | 0.0033 | 0.0054 | 0.0093 | 0.0136 | 0.0201 | 0.0267 | 69% |
| Sr–As | 3.171 | 1 | 0.0035 | 0.0055 | 0.0096 | 0.0139 | 0.0206 | 0.0274 | 66% |
| Sr–As | 3.173 | 1 | 0.0034 | 0.0052 | 0.0089 | 0.0130 | 0.0192 | 0.0255 | 69% |
| Sr–As | 3.177 | 1 | 0.0033 | 0.0050 | 0.0086 | 0.0125 | 0.0185 | 0.0246 | 67% |
| Sr–As | 3.182 | 1 | 0.0034 | 0.0052 | 0.0089 | 0.0130 | 0.0192 | 0.0255 | 67% |
| Sr–As | 3.188 | 1 | 0.0032 | 0.0047 | 0.0080 | 0.0116 | 0.0172 | 0.0228 | 69% |
| Sr–As | 3.209 | 1 | 0.0036 | 0.0057 | 0.0099 | 0.0145 | 0.0215 | 0.0285 | 64% |
| Sr–As | 3.216 | 1 | 0.0036 | 0.0058 | 0.0101 | 0.0148 | 0.0219 | 0.0290 | 63% |
| Sr–As | 3.227 | 1 | 0.0034 | 0.0053 | 0.0093 | 0.0135 | 0.0199 | 0.0265 | 66% |
| Sr–As | 3.240 | 1 | 0.0033 | 0.0050 | 0.0086 | 0.0125 | 0.0185 | 0.0245 | 62% |
| Sr–As | 3.244 | 1 | 0.0036 | 0.0061 | 0.0109 | 0.0159 | 0.0236 | 0.0313 | 59% |
| Sr–As | 3.250 | 1 | 0.0037 | 0.0064 | 0.0115 | 0.0168 | 0.0249 | 0.0331 | 58% |
| Sr–As | 3.250 | 1 | 0.0038 | 0.0063 | 0.0112 | 0.0164 | 0.0243 | 0.0323 | 63% |
| Sr–As | 3.260 | 1 | 0.0037 | 0.0062 | 0.0110 | 0.0160 | 0.0238 | 0.0316 | 58% |
| Sr–As | 3.286 | 1 | 0.0039 | 0.0068 | 0.0121 | 0.0178 | 0.0264 | 0.0351 | 55% |
| Sr–As | 3.288 | 1 | 0.0042 | 0.0076 | 0.0139 | 0.0204 | 0.0303 | 0.0403 | 61% |
| Sr–As | 3.290 | 1 | 0.0047 | 0.0097 | 0.0179 | 0.0264 | 0.0394 | 0.0524 | 64% |
| Sr–As | 3.298 | 1 | 0.0038 | 0.0063 | 0.0113 | 0.0165 | 0.0245 | 0.0325 | 57% |
| Sr–As | 3.318 | 1 | 0.0041 | 0.0079 | 0.0144 | 0.0212 | 0.0315 | 0.0419 | 51% |
| Sr–As | 3.322 | 1 | 0.0036 | 0.0062 | 0.0110 | 0.0161 | 0.0239 | 0.0318 | 58% |
| Sr–As | 3.409 | 1 | 0.0047 | 0.0094 | 0.0174 | 0.0257 | 0.0383 | 0.0510 | 41% |
| Sr–As | 3.418 | 1 | 0.0053 | 0.0122 | 0.0229 | 0.0339 | 0.0506 | 0.0674 | 47% |
| Sr–As | 3.587 | 1 | 0.0080 | 0.0240 | 0.0465 | 0.0694 | 0.1038 | 0.1382 | 17% |
| Sr–As | 3.874 | 1 | 0.0117 | 0.0413 | 0.0812 | 0.1215 | 0.1819 | 0.2424 | −15% |
| Rb–Sr | 3.628 | 1 | 0.0043 | 0.0082 | 0.0151 | 0.0223 | 0.0332 | 0.0442 | 63% |
| Rb–Sr | 3.679 | 1 | 0.0045 | 0.0094 | 0.0174 | 0.0257 | 0.0383 | 0.0510 | 55% |
| Rb–Sr | 3.683 | 1 | 0.0050 | 0.0119 | 0.0225 | 0.0334 | 0.0499 | 0.0664 | 54% |
| Rb–Sr | 3.687 | 1 | 0.0046 | 0.0102 | 0.0191 | 0.0283 | 0.0421 | 0.0561 | 53% |
| Rb–Sr | 3.689 | 1 | 0.0043 | 0.0086 | 0.0159 | 0.0235 | 0.0350 | 0.0465 | 54% |
| Rb–Sr | 3.717 | 1 | 0.0040 | 0.0073 | 0.0133 | 0.0196 | 0.0291 | 0.0387 | 61% |
| Rb–Sr | 3.737 | 1 | 0.0050 | 0.0115 | 0.0216 | 0.0320 | 0.0478 | 0.0636 | 50% |
| Rb–Sr | 3.765 | 1 | 0.0051 | 0.0120 | 0.0227 | 0.0337 | 0.0503 | 0.0670 | 60% |
| Rb–Sr | 3.765 | 1 | 0.0045 | 0.0092 | 0.0171 | 0.0252 | 0.0376 | 0.0500 | 56% |
| Rb–Sr | 3.768 | 1 | 0.0042 | 0.0082 | 0.0151 | 0.0223 | 0.0332 | 0.0441 | 57% |
| Rb–Sr | 3.771 | 1 | 0.0043 | 0.0082 | 0.0151 | 0.0223 | 0.0332 | 0.0441 | 60% |
| Rb–Sr | 3.789 | 1 | 0.0051 | 0.0119 | 0.0225 | 0.0334 | 0.0499 | 0.0664 | 44% |
| Rb–Sr | 3.802 | 1 | 0.0045 | 0.0090 | 0.0166 | 0.0246 | 0.0366 | 0.0487 | 55% |
| Rb–Sr | 3.809 | 1 | 0.0046 | 0.0092 | 0.0171 | 0.0252 | 0.0376 | 0.0500 | 60% |
| Rb–Sr | 3.811 | 1 | 0.0061 | 0.0167 | 0.0320 | 0.0476 | 0.0711 | 0.0947 | 45% |
| Rb–Sr | 3.821 | 1 | 0.0061 | 0.0160 | 0.0307 | 0.0456 | 0.0681 | 0.0907 | 60% |
| Rb–Sr | 3.842 | 1 | 0.0051 | 0.0115 | 0.0217 | 0.0321 | 0.0479 | 0.0638 | 47% |
| Rb–Sr | 3.844 | 1 | 0.0045 | 0.0089 | 0.0165 | 0.0244 | 0.0363 | 0.0483 | 55% |
| Rb–Sr | 3.853 | 1 | 0.0046 | 0.0097 | 0.0180 | 0.0267 | 0.0397 | 0.0529 | 45% |
| Rb–Sr | 3.863 | 1 | 0.0052 | 0.0121 | 0.0228 | 0.0338 | 0.0505 | 0.0672 | 52% |
| Rb–Sr | 3.891 | 1 | 0.0054 | 0.0130 | 0.0247 | 0.0367 | 0.0548 | 0.0729 | 46% |
| Rb–Sr | 3.895 | 1 | 0.0056 | 0.0142 | 0.0271 | 0.0403 | 0.0602 | 0.0801 | 41% |
| Rb–Sr | 3.987 | 1 | 0.0051 | 0.0113 | 0.0213 | 0.0316 | 0.0472 | 0.0628 | 48% |
| Rb–Sr | 4.004 | 1 | 0.0072 | 0.0208 | 0.0403 | 0.0600 | 0.0897 | 0.1195 | 43% |
| Rb–Sr | 4.049 | 1 | 0.0064 | 0.0174 | 0.0335 | 0.0499 | 0.0746 | 0.0994 | 35% |
| Rb–Sr | 4.056 | 1 | 0.0057 | 0.0142 | 0.0272 | 0.0404 | 0.0603 | 0.0802 | 40% |
| Rb–Sr | 4.086 | 1 | 0.0064 | 0.0179 | 0.0344 | 0.0512 | 0.0765 | 0.1019 | 31% |
| Rb–Sr | 4.108 | 1 | 0.0068 | 0.0197 | 0.0381 | 0.0568 | 0.0850 | 0.1132 | 26% |
| Rb–Sr | 4.136 | 1 | 0.0053 | 0.0127 | 0.0240 | 0.0356 | 0.0532 | 0.0708 | 37% |
| Rb–Sr | 4.170 | 1 | 0.0064 | 0.0170 | 0.0326 | 0.0485 | 0.0725 | 0.0965 | 39% |
| Rb–Sr | 4.287 | 1 | 0.0079 | 0.0251 | 0.0488 | 0.0728 | 0.1090 | 0.1452 | 21% |
| Rb–Sr | 4.300 | 1 | 0.0051 | 0.0117 | 0.0221 | 0.0328 | 0.0489 | 0.0651 | 40% |

Where a shell is narrow, a measurement sees its thermal σ² and the static variance of its lengths added together. By kind, and split at any gap of over 0.2 Å, these are:

| Pair | Contacts in the primitive cell | Mean length (Å) | Static variance (Å²) | Thermal σ² at 20 K (Å²) | At 300 K | Range of lengths (Å) | Range of σ² at 300 K |
| --- | --- | --- | --- | --- | --- | --- | --- |
| N–N | 2 | 1.330 | 0.0000 | 0.0022 | 0.0023 | 1.328 to 1.332 | 0.0023 to 0.0023 |
| Rb–N | 5 | 3.166 | 0.0043 | 0.0077 | 0.0335 | 3.058 to 3.257 | 0.0226 to 0.0439 |
| Sr–N | 39 | 2.626 | 0.0256 | 0.0051 | 0.0132 | 2.444 to 3.091 | 0.0059 to 0.0488 |
| Rb–As | 22 | 3.495 | 0.0116 | 0.0050 | 0.0290 | 3.318 to 3.659 | 0.0175 to 0.0530 |
| Sr–As from 2.98 Å | 34 | 3.208 | 0.0150 | 0.0036 | 0.0161 | 2.977 to 3.587 | 0.0064 to 0.0694 |
| Sr–As from 3.87 Å | 1 | 3.874 | 0.0000 | 0.0117 | 0.1215 | 3.874 to 3.874 | 0.1215 to 0.1215 |
| Rb–Sr | 32 | 3.884 | 0.0318 | 0.0053 | 0.0356 | 3.628 to 4.300 | 0.0196 to 0.0728 |

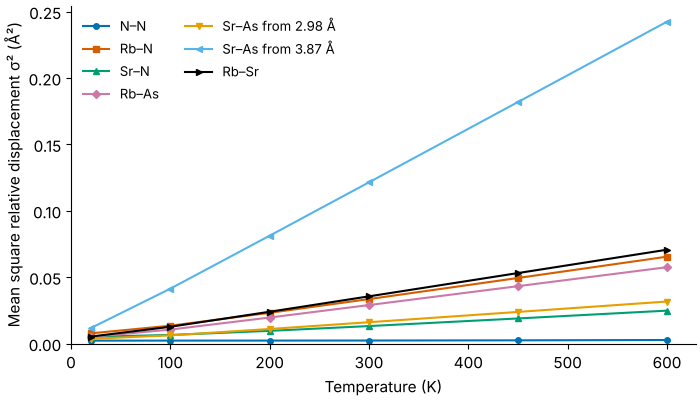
The mean σ² of each kind of near contact in S8. A stiff bond has a small value that rises slowly.

#### Pair distribution

Every pair within 13.5 Å adds a Gaussian of variance σ² at its distance. With ρᵢⱼ(r) the pairs of two elements per Å and per atom, each counted from both of its atoms, ρ the atoms per Å³ and w an element's weight, G(r) = Σ wᵢ·wⱼ·ρᵢⱼ(r)/(⟨w⟩²·r) − 4πr·ρ. Here ρ = 1/39.454. For X-rays w is taken as the atomic number, and for neutrons it is the natural element's scattering length in pymatgen's table. At 300 K, in 1/Å²:

| r (Å) | X-rays | neutrons |
| --- | --- | --- |
| 1.20 | −0.38 | −0.36 |
| 1.30 | −0.39 | 0.30 |
| 1.40 | −0.44 | −0.17 |
| 1.50 | −0.48 | −0.48 |
| 1.60 | −0.51 | −0.51 |
| 1.70 | −0.54 | −0.54 |
| 1.80 | −0.57 | −0.57 |
| 1.90 | −0.61 | −0.61 |
| 2.00 | −0.64 | −0.64 |
| 2.10 | −0.67 | −0.67 |
| 2.20 | −0.70 | −0.68 |
| 2.30 | −0.69 | −0.37 |
| 2.40 | −0.53 | 0.40 |
| 2.50 | −0.36 | 1.20 |
| 2.60 | −0.44 | 0.93 |
| 2.70 | −0.61 | 0.28 |
| 2.80 | −0.73 | −0.25 |
| 2.90 | −0.60 | −0.36 |
| 3.00 | −0.09 | −0.08 |
| 3.10 | 0.43 | 0.23 |
| 3.20 | 0.65 | 0.33 |
| 3.30 | 0.59 | 0.26 |
| 3.40 | 0.68 | 0.32 |
| 3.50 | 1.08 | 0.57 |
| 3.60 | 1.33 | 0.77 |
| 3.70 | 1.15 | 0.77 |
| 3.80 | 0.91 | 0.67 |
| 3.90 | 0.88 | 0.64 |
| 4.00 | 0.80 | 0.60 |
| 4.10 | 0.54 | 0.50 |
| 4.20 | 0.26 | 0.46 |
| 4.30 | 0.07 | 0.46 |
| 4.40 | −0.08 | 0.34 |
| 4.50 | −0.21 | 0.11 |
| 4.60 | −0.29 | −0.10 |
| 4.70 | −0.32 | −0.20 |
| 4.80 | −0.26 | −0.16 |
| 4.90 | −0.13 | −0.05 |
| 5.00 | −0.04 | 0.01 |
| 5.10 | −0.06 | −0.02 |
| 5.20 | −0.13 | −0.08 |
| 5.30 | −0.14 | −0.12 |
| 5.40 | −0.13 | −0.13 |
| 5.50 | −0.14 | −0.07 |
| 5.60 | −0.16 | 0.07 |
| 5.70 | −0.13 | 0.30 |
| 5.80 | −0.02 | 0.57 |
| 5.90 | 0.16 | 0.80 |
| 6.00 | 0.38 | 0.98 |
| 6.10 | 0.62 | 1.08 |
| 6.20 | 0.74 | 1.02 |
| 6.30 | 0.62 | 0.76 |
| 6.40 | 0.33 | 0.42 |
| 6.50 | 0.06 | 0.14 |
| 6.60 | −0.16 | −0.08 |
| 6.70 | −0.33 | −0.30 |
| 6.80 | −0.41 | −0.51 |
| 6.90 | −0.42 | −0.65 |
| 7.00 | −0.39 | −0.68 |
| 7.10 | −0.35 | −0.59 |
| 7.20 | −0.30 | −0.43 |
| 7.30 | −0.22 | −0.24 |
| 7.40 | −0.01 | 0.01 |
| 7.50 | 0.21 | 0.24 |
| 7.60 | 0.27 | 0.30 |
| 7.70 | 0.19 | 0.23 |
| 7.80 | 0.17 | 0.20 |
| 7.90 | 0.25 | 0.24 |
| 8.00 | 0.40 | 0.33 |

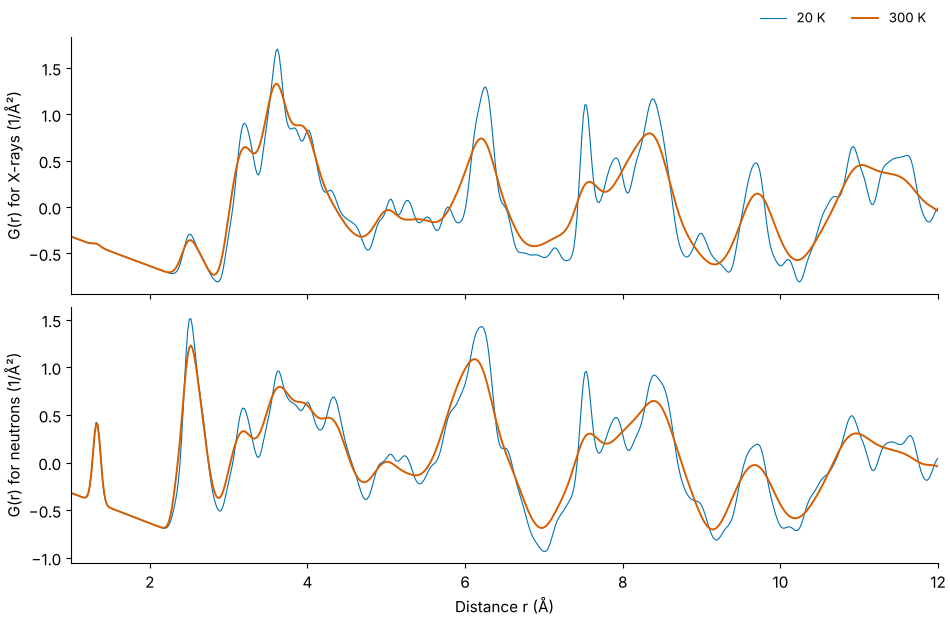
The reduced pair distribution function of S8 at 20 and 300 K, weighted for X-rays and for neutrons. The peaks' widths come from harmonic vibration alone, with no instrument's blur.

#### Kinetic energies and isotopes

An atom's kinetic energy K is half of its share of every mode's energy, and its mean force constant is its mass times its mean square angular frequency. K exceeds the classical 3kT/2 by an amount that, when hot, goes as the force constant over the mass, so among one element's sites the stiffest draws the heavy isotopes most. Modes too soft to count elsewhere are given their classical energy here. For a nominal isotope one unit heavier than the element's mean mass m, whether or not it has one, ln β = (K/kT − 3/2)/(m + 1), to first order in the mass. For the first site below at 300 K that is (48.106/25.852 − 1.5)/(14.01 + 1) = 24.04×10⁻³. Between two phases at equilibrium the difference of their 1000 ln β is the vibrational part of the fractionation, per thousand. In the heaviest elements the nucleus's size matters more.

| Element | Atoms | Nearest neighbour (Å) | K at 20 K (meV) | K at 300 K | K at 600 K | Force constant (N/m) | 1000 ln β at 300 K | At 600 K |
| --- | --- | --- | --- | --- | --- | --- | --- | --- |
| N | 1 | 2.454 | 32.784 | 48.106 | 82.417 | 110 | 24.04 | 6.26 |
| N | 1 | 2.481 | 31.924 | 47.578 | 82.129 | 103 | 22.68 | 5.89 |
| N | 1 | 1.332 | 40.734 | 56.474 | 88.002 | 250 | 45.61 | 13.46 |
| N | 1 | 1.328 | 40.011 | 56.448 | 88.059 | 253 | 45.54 | 13.54 |
| N | 1 | 2.444 | 32.187 | 47.704 | 82.197 | 105 | 23.01 | 5.98 |
| N | 1 | 2.447 | 31.059 | 47.113 | 81.879 | 97 | 21.48 | 5.57 |
| N | 1 | 1.328 | 57.911 | 68.697 | 95.648 | 439 | 77.12 | 23.32 |
| N | 1 | 2.516 | 31.159 | 47.308 | 81.992 | 100 | 21.99 | 5.72 |
| As | 1 | 3.032 | 10.544 | 39.861 | 78.101 | 65 | 0.55 | 0.14 |
| As | 1 | 3.182 | 9.485 | 39.613 | 77.976 | 50 | 0.43 | 0.11 |
| As | 1 | 3.052 | 10.443 | 39.817 | 78.079 | 62 | 0.53 | 0.13 |
| As | 1 | 3.119 | 10.090 | 39.740 | 78.039 | 58 | 0.49 | 0.12 |
| As | 1 | 2.977 | 9.491 | 39.798 | 78.071 | 61 | 0.52 | 0.13 |
| As | 1 | 3.080 | 10.549 | 39.835 | 78.088 | 63 | 0.54 | 0.14 |
| As | 1 | 3.188 | 9.679 | 39.651 | 77.995 | 52 | 0.44 | 0.11 |
| As | 1 | 3.092 | 10.623 | 39.848 | 78.094 | 64 | 0.55 | 0.14 |
| Rb | 1 | 3.456 | 4.666 | 38.958 | 77.646 | 12 | 0.08 | 0.02 |
| Rb | 1 | 3.058 | 6.656 | 39.183 | 77.759 | 28 | 0.18 | 0.05 |
| Rb | 1 | 3.145 | 5.300 | 39.036 | 77.685 | 18 | 0.12 | 0.03 |
| Rb | 1 | 3.443 | 5.561 | 39.051 | 77.693 | 19 | 0.12 | 0.03 |
| Rb | 1 | 3.480 | 5.483 | 39.043 | 77.689 | 18 | 0.12 | 0.03 |
| Rb | 1 | 3.356 | 4.723 | 38.972 | 77.653 | 13 | 0.09 | 0.02 |
| Rb | 1 | 3.257 | 6.080 | 39.112 | 77.723 | 23 | 0.15 | 0.04 |
| Rb | 1 | 3.383 | 4.577 | 38.955 | 77.645 | 12 | 0.08 | 0.02 |
| Rb | 1 | 3.368 | 4.615 | 38.961 | 77.647 | 12 | 0.08 | 0.02 |
| Rb | 1 | 3.200 | 6.184 | 39.126 | 77.731 | 24 | 0.16 | 0.04 |
| Rb | 1 | 3.373 | 4.645 | 38.963 | 77.649 | 13 | 0.08 | 0.02 |
| Rb | 1 | 3.168 | 5.786 | 39.075 | 77.705 | 20 | 0.13 | 0.03 |
| Rb | 1 | 3.471 | 5.092 | 39.007 | 77.671 | 16 | 0.10 | 0.03 |
| Rb | 1 | 3.327 | 4.860 | 38.988 | 77.661 | 14 | 0.09 | 0.02 |
| Rb | 1 | 4.459 | 3.759 | 38.868 | 77.601 | 6 | 0.04 | 0.01 |
| Rb | 1 | 3.318 | 4.751 | 38.978 | 77.656 | 14 | 0.09 | 0.02 |
| Sr | 1 | 2.454 | 10.738 | 39.954 | 78.150 | 83 | 0.51 | 0.13 |
| Sr | 1 | 2.553 | 11.144 | 40.032 | 78.189 | 88 | 0.55 | 0.14 |
| Sr | 1 | 2.556 | 10.889 | 39.950 | 78.147 | 82 | 0.51 | 0.13 |
| Sr | 1 | 2.481 | 10.596 | 39.897 | 78.121 | 79 | 0.49 | 0.12 |
| Sr | 1 | 2.461 | 12.785 | 40.429 | 78.393 | 117 | 0.72 | 0.18 |
| Sr | 1 | 2.525 | 11.241 | 40.022 | 78.184 | 87 | 0.54 | 0.14 |
| Sr | 1 | 2.477 | 11.926 | 40.183 | 78.266 | 99 | 0.61 | 0.15 |
| Sr | 1 | 2.486 | 12.459 | 40.375 | 78.367 | 113 | 0.70 | 0.18 |
| Sr | 1 | 2.611 | 11.303 | 40.056 | 78.201 | 90 | 0.56 | 0.14 |
| Sr | 1 | 2.515 | 10.306 | 39.825 | 78.083 | 73 | 0.46 | 0.12 |
| Sr | 1 | 2.517 | 10.162 | 39.804 | 78.073 | 72 | 0.45 | 0.11 |
| Sr | 1 | 2.517 | 10.544 | 39.914 | 78.130 | 80 | 0.50 | 0.13 |
| Sr | 1 | 2.444 | 12.748 | 40.394 | 78.374 | 114 | 0.71 | 0.18 |
| Sr | 1 | 2.480 | 12.682 | 40.409 | 78.382 | 115 | 0.71 | 0.18 |
| Sr | 1 | 2.515 | 11.736 | 40.148 | 78.248 | 97 | 0.60 | 0.15 |
| Sr | 1 | 2.447 | 12.045 | 40.230 | 78.290 | 102 | 0.63 | 0.16 |

### Limits

As a test, six supercells were drawn from the harmonic phonons' own distribution of displacements, with zero-point motion. This is the rms force that the harmonic constants miss in them, as a share of the whole, at the first of 100, 300 and 600 K where it passes 40%. The test's supercell is smaller than the phonons', and has harmonic constants of its own. A large share need not shift an element's mean frequency much.

| T (K) | All atoms of S8 | N | As | Rb | Sr |
| --- | --- | --- | --- | --- | --- |
| 600 | 46% | 50% | 41% | 47% | 43% |

The motion is harmonic, so the peaks are symmetric. These values have no error bar of their own. In S8 46% of the rms force at 600 K isn't harmonic, so its values at that temperature and above are rough. No separate long-range electric term is added to the phonons, so the splitting of longitudinal from transverse optical modes is missing at Γ and rough near it.

## Optical properties of Rb2Sr2AsN in polymorph S8

It is one ordered structure, in space group P1.

#### Set-up

The cell has 48 atoms, and these vectors in Å, which fix the axes x, y and z and all fractional coordinates: a₁ = (7.5254, 0.0142, -0.0027); a₂ = (-0.2646, 14.8937, 0.0066); a₃ = (-2.2692, -1.3212, 17.1348). The ground state is that of r²SCAN+rVV10 in VASP, at 600 eV on a 5×3×2 mesh, with 464 valence electrons.

```
       N       E                     dE             d eps       ncg     rms          rms(c)
DAV:   1    -0.785412575638E+03   -0.78541E+03   -0.16441E+01 10545   0.114E+01    0.473E+01
DAV:   2    -0.785488670511E+03   -0.76095E-01   -0.23246E+01 13425   0.592E+00    0.305E+01
DAV:   3    -0.787646740883E+03   -0.21581E+01   -0.19025E+01 13110   0.775E+00    0.169E+01
DAV:   4    -0.786589155107E+03    0.10576E+01   -0.13153E+02 13380   0.513E+00    0.143E+01
DAV:   5    -0.786004330636E+03    0.58482E+00   -0.24040E+00 12090   0.235E+00    0.138E+01
DAV:   6    -0.785931146223E+03    0.73184E-01   -0.14895E-01 16050   0.774E-01    0.134E+01
DAV:   7    -0.785554195887E+03    0.37695E+00   -0.38737E-01 13410   0.109E+00    0.970E+00
DAV:   8    -0.784854042743E+03    0.70015E+00   -0.29254E+00 13395   0.267E+00    0.101E+01
DAV:   9    -0.784881454205E+03   -0.27411E-01   -0.34947E-01 10890   0.900E-01    0.789E+00
DAV:  10    -0.784871754981E+03    0.96992E-02   -0.52972E-02 14775   0.708E-01    0.488E+00
DAV:  11    -0.784863084614E+03    0.86704E-02   -0.38877E-02 12420   0.266E-01    0.326E+00
DAV:  12    -0.784860986096E+03    0.20985E-02   -0.77155E-02 13110   0.556E-01    0.358E+00
DAV:  13    -0.784857971901E+03    0.30142E-02   -0.63076E-03 11250   0.161E-01    0.360E+00
DAV:  14    -0.784843147815E+03    0.14824E-01   -0.99250E-03 13035   0.236E-01    0.311E+00
DAV:  15    -0.784825362779E+03    0.17785E-01   -0.38397E-02 12480   0.456E-01    0.179E+00
DAV:  16    -0.784827039423E+03   -0.16766E-02   -0.51712E-02 14055   0.390E-01    0.951E-01
DAV:  17    -0.784827317541E+03   -0.27812E-03   -0.52018E-03 10845   0.124E-01    0.728E-01
DAV:  18    -0.784826555002E+03    0.76254E-03   -0.10640E-03 12210   0.707E-02    0.596E-01
DAV:  19    -0.784827116424E+03   -0.56142E-03   -0.33311E-04 10980   0.449E-02    0.619E-01
DAV:  20    -0.784826519185E+03    0.59724E-03   -0.35835E-04 12630   0.489E-02    0.711E-01
DAV:  21    -0.784825484016E+03    0.10352E-02   -0.42714E-03 13200   0.116E-01    0.612E-01
DAV:  22    -0.784825432458E+03    0.51558E-04   -0.15541E-03 13665   0.692E-02    0.336E-01
DAV:  23    -0.784825435379E+03   -0.29211E-05   -0.20542E-04  8910   0.218E-02    0.315E-01
DAV:  24    -0.784825467535E+03   -0.32156E-04   -0.76226E-05  9765   0.196E-02    0.348E-01
DAV:  25    -0.784825444411E+03    0.23124E-04   -0.16704E-05  6990   0.133E-02    0.325E-01
DAV:  26    -0.784825419290E+03    0.25122E-04   -0.56360E-04 13290   0.506E-02    0.362E-01
DAV:  27    -0.784825432822E+03   -0.13533E-04   -0.11628E-04  7995   0.171E-02
   1 F= -.78482543E+03 E0= -.78480300E+03  d E =-.448658E-01
```

Its density was then held while many empty bands were found on other meshes. ε₂ is the sum of the squared dipoles of all the vertical transitions at each energy, broadened by Gaussians of 0.2 eV, and ε₁ follows from it by the Kramers–Kronig relation. This treats electrons and holes as independent, so it has no excitons, no local fields and no transitions that need a phonon. These are the optical run's main settings.

```
ENCUT = 600
NBANDS = 751
ISMEAR = 0
SIGMA = 0.2
METAGGA = R2SCAN
LUSE_VDW = True
BPARAM = 11.95
CPARAM = 0.0093
ICHARG = 11
LOPTICS = True
OMEGAMAX = 120
NEDOS = 12001
CSHIFT = 0.01
```

#### Convergence

Bands cross the Fermi level, so there is no gap, and the free electrons screen light with a plasma energy ωp, which their velocities at the Fermi level set. The run has no spin. Magnetic order or a larger cell, which it doesn't allow, could open a gap. A run is complete up to its top band's lowest level, measured from the Fermi level, and VASP rounds the number of bands up to suit its processors.

On the 2×2×2 mesh VASP gives this tensor of ωp², in eV²:

```
 plasma frequency squared (from intraband transitions)
       0.000       0.000      -0.000
       0.000       0.000      -0.000
      -0.000      -0.000       0.000
```

On the 3×2×2 mesh VASP gives this tensor of ωp², in eV²:

```
 plasma frequency squared (from intraband transitions)
       4.755       0.045       0.000
       0.045       0.014       0.000
       0.000       0.000       0.003
```

On the 4×2×2 mesh VASP gives this tensor of ωp², in eV²:

```
 plasma frequency squared (from intraband transitions)
       0.653      -0.003       0.007
      -0.003       0.012      -0.001
       0.007      -0.001       0.007
```

| Mesh | Distinct points | Bands | Complete to (eV) | ωp² along x (eV²) | Along y | Along z |
| --- | --- | --- | --- | --- | --- | --- |
| 2×2×2 | 8 | 780 | 21.06 | 0.00 | 0.00 | 0.00 |
| 3×2×2 | 8 | 780 | 21.01 | 4.75 | 0.01 | 0.00 |
| 4×2×2 | 12 | 780 | 20.9 | 0.65 | 0.01 | 0.01 |

A metal's sums are rough, so the meshes are averaged. Symmetry cancels the velocity at every point of the 2×2×2 mesh, so its ωp² is left out of the mean, and it takes the others'. The free electrons add −ωp² / (ω (ω + iγ)) to the tensor, with an assumed damping γ of 0.1 eV. VASP's mean ωp² is 0.907 eV², whose root is 0.95 eV. That is rough, and its filling is smeared by 0.2 eV. The calculation of the carriers, which interpolates the bands to a far denser mesh, gave principal plasma energies of 0.335, 1.500 and 1.564 eV. Those are used from here on, along their own axes: 0.335 eV along (0.00, 0.00, 1.00), 1.500 eV along (0.88, -0.47, 0.00) and 1.564 eV along (0.47, 0.88, 0.00).

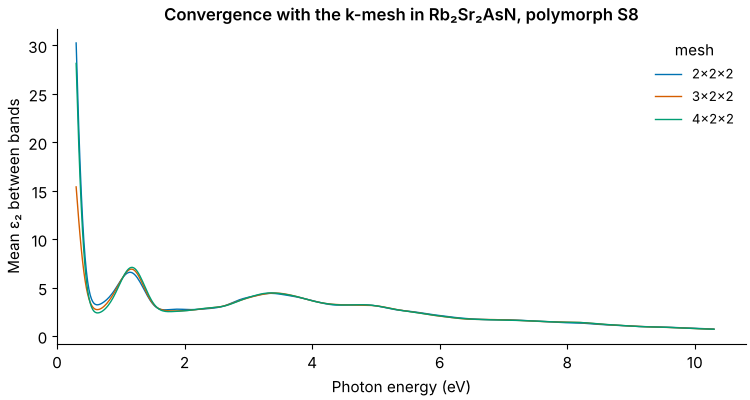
The mean ε₂ of transitions between bands on each k-mesh, as calculated, with no shift and no further smoothing.

#### The spectrum

 These are rows of VASP's imaginary part, every 0.1 eV and then every 0.5, on the 4×2×2 mesh, which has only the transitions between bands.

```
  frequency dependent IMAGINARY DIELECTRIC FUNCTION (independent particle, no local field effects) density-density
     E(ev)      X         Y         Z
    0.100000   66.237997   65.540611    0.189254
    0.200000   71.478458   74.515795    0.287398
    0.300000   39.282217   44.707013    0.424442
    0.400000   13.980237   17.795437    0.802161
    0.500000    4.455305    6.002046    1.453275
    0.600000    2.307533    2.750529    2.311980
    0.700000    1.958431    2.091051    3.549219
    0.800000    1.935582    1.978314    5.538350
    0.900000    2.078851    2.060174    8.511173
    1.000000    2.302365    2.305900   12.202107
    1.100000    2.462504    2.573386   15.318579
    1.200000    2.519048    2.684768   15.982764
    1.300000    2.513673    2.605400   13.549386
    1.400000    2.446453    2.450799    9.447152
    1.500000    2.345159    2.388398    5.773743
    1.600000    2.309057    2.492555    3.561171
    1.700000    2.380988    2.664126    2.608967
    1.800000    2.509233    2.756399    2.336822
    1.900000    2.623909    2.742227    2.340695
    2.000000    2.695174    2.708589    2.438431
    2.100000    2.741521    2.741516    2.565289
    2.200000    2.789493    2.841849    2.691429
    2.300000    2.848131    2.942089    2.788067
    2.400000    2.934025    2.991855    2.843734
    2.500000    3.062593    3.007637    2.873394
    2.600000    3.243428    3.071281    2.910265
    2.700000    3.492705    3.256144    3.003296
    2.800000    3.785135    3.532568    3.176656
    2.900000    4.044372    3.819655    3.404255
    3.000000    4.222120    4.077746    3.651672
    3.100000    4.353048    4.301560    3.895387
    3.200000    4.489755    4.480669    4.082291
    3.300000    4.606950    4.589130    4.148994
    3.400000    4.641291    4.621513    4.102442
    3.500000    4.575514    4.595878    4.008348
    3.600000    4.435423    4.531736    3.913824
    3.700000    4.253482    4.440591    3.813084
    3.800000    4.064803    4.299715    3.670855
    3.900000    3.900027    4.097628    3.483473
    4.000000    3.759647    3.886117    3.296780
    4.100000    3.637162    3.710325    3.147929
    4.200000    3.537292    3.570770    3.032573
    4.300000    3.450001    3.477100    2.940421
    4.400000    3.371247    3.438756    2.887416
    4.500000    3.336767    3.422253    2.886143
    4.600000    3.376016    3.390068    2.907356
    4.700000    3.452193    3.345295    2.915883
    4.800000    3.493073    3.303291    2.913822
    4.900000    3.463428    3.256600    2.903156
    5.000000    3.370696    3.186107    2.853511
    5.100000    3.231140    3.086809    2.750686
    5.200000    3.065341    2.970701    2.632557
    5.300000    2.892726    2.852226    2.545780
    5.400000    2.723151    2.743488    2.499883
    5.500000    2.560395    2.649502    2.473282
    5.600000    2.405637    2.561264    2.434996
    5.700000    2.267488    2.466280    2.365108
    5.800000    2.156876    2.361238    2.275651
    5.900000    2.068677    2.248917    2.195356
    6.000000    1.988874    2.130258    2.130524
    6.100000    1.915093    2.007776    2.067297
    6.200000    1.850624    1.895112    2.002471
    6.300000    1.789065    1.810099    1.948010
    6.400000    1.725025    1.751309    1.912283
    6.500000    1.669157    1.703752    1.892162
    6.600000    1.633015    1.667723    1.878515
    6.700000    1.612446    1.651606    1.860272
    6.800000    1.598356    1.646910    1.833258
    6.900000    1.584293    1.637724    1.807468
    7.000000    1.566292    1.625550    1.791522
    7.100000    1.547302    1.622905    1.774894
    7.200000    1.531520    1.628234    1.741392
    7.300000    1.521739    1.624423    1.688726
    7.400000    1.520222    1.599934    1.624110
    7.500000    1.523625    1.563426    1.555336
    7.600000    1.525654    1.534845    1.486899
    7.700000    1.523623    1.521462    1.419514
    7.800000    1.520230    1.513839    1.354945
    7.900000    1.523039    1.507831    1.296519
    8.000000    1.535604    1.510214    1.246819
    8.100000    1.544370    1.517485    1.210865
    8.200000    1.529101    1.506535    1.191181
    8.300000    1.486464    1.459367    1.176522
    8.400000    1.428447    1.386980    1.151294
    8.500000    1.367714    1.313702    1.113183
    8.600000    1.314416    1.251672    1.071561
    8.700000    1.271359    1.199895    1.033912
    8.800000    1.229185    1.152964    1.000384
    8.900000    1.177134    1.106247    0.968974
    9.000000    1.118419    1.059684    0.939468
    9.100000    1.068390    1.018370    0.914290
    9.200000    1.037061    0.988187    0.896911
    9.300000    1.019058    0.968519    0.887149
    9.400000    1.001004    0.951703    0.880117
    9.500000    0.975329    0.930186    0.870546
    9.600000    0.946191    0.901218    0.854560
    9.700000    0.919727    0.864927    0.831922
    9.800000    0.893645    0.824768    0.809953
    9.900000    0.861274    0.788369    0.794719
   10.000000    0.819231    0.759349    0.782042
   10.100000    0.772285    0.734109    0.767792
   10.200000    0.730453    0.709837    0.754269
   10.300000    0.699188    0.687929    0.741937
   10.500000    0.667977    0.660312    0.737305
   11.000000    0.557930    0.561725    0.623581
   11.500000    0.463846    0.481394    0.513197
   12.000000    0.415249    0.422752    0.460971
   12.500000    0.370945    0.377330    0.400660
   13.000000    0.347983    0.354894    0.387969
   13.500000    0.433633    0.425590    0.445421
   14.000000    0.468983    0.464749    0.479074
   14.500000    0.530800    0.543200    0.490413
   15.000000    0.691107    0.680997    0.553817
   15.500000    0.725783    0.732384    0.655857
   16.000000    0.715821    0.700995    0.780194
   16.500000    0.763142    0.780883    0.789554
   17.000000    0.834105    0.855327    0.774778
   17.500000    0.774924    0.788041    0.766151
   18.000000    0.791378    0.817014    0.864248
   18.500000    0.896213    0.894586    0.915334
   19.000000    1.001660    1.005809    1.041881
   19.500000    1.226372    1.250283    1.219551
   20.000000    1.332841    1.373399    1.348229
   20.500000    1.279060    1.215204    1.252215
```

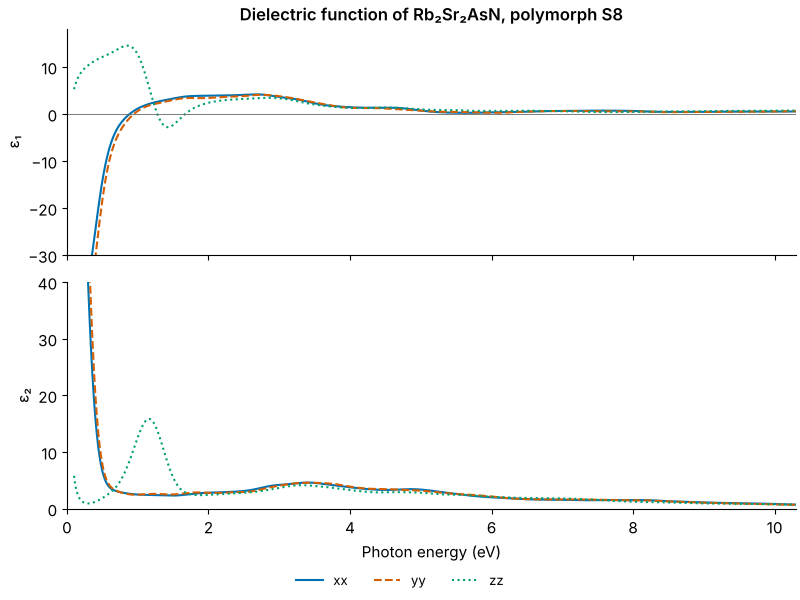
The real (top) and imaginary (bottom) diagonal parts of the dielectric tensor from independent transitions in r²SCAN+rVV10, with the free electrons' term. It is drawn from 0.1 eV, with the scales cut.

The table gives the tensor that results, in the axes above, each value as a mean over 0.02 eV. The complex index is n + ik = √ε, the absorption coefficient is α = 4πk/λ, and the reflectance face on is |(√ε − 1)/(√ε + 1)|². In the table n, k and α are those of the mean of the tensor's diagonal, and R is the mean over its three principal polarisations.

| Energy (eV) | ε₁ xx | ε₁ yy | ε₁ zz | ε₂ xx | ε₂ yy | ε₂ zz | n | k | α (1/µm) | R (%) |
| --- | --- | --- | --- | --- | --- | --- | --- | --- | --- | --- |
| 0.2 | -34.49 | -33.16 | 8.82 | 77.14 | 91.69 | 1.46 | 4.497 | 6.311 | 12.79 | 61.1 |
| 0.3 | -34.21 | -39.11 | 10.35 | 39.47 | 49.43 | 0.94 | 2.791 | 5.365 | 16.31 | 62.7 |
| 0.4 | -24.85 | -30.70 | 11.36 | 16.25 | 20.42 | 1.22 | 1.529 | 4.131 | 16.75 | 64.7 |
| 0.5 | -14.24 | -18.32 | 12.11 | 6.66 | 7.86 | 1.87 | 0.980 | 2.788 | 14.13 | 65.5 |
| 0.6 | -7.26 | -9.86 | 12.79 | 3.81 | 4.15 | 2.72 | 1.096 | 1.626 | 9.89 | 62.2 |
| 0.7 | -3.40 | -5.16 | 13.61 | 3.09 | 3.16 | 3.93 | 1.654 | 1.026 | 7.28 | 53.0 |
| 0.8 | -1.22 | -2.44 | 14.36 | 2.81 | 2.74 | 5.96 | 2.098 | 0.914 | 7.41 | 40.6 |
| 0.9 | 0.17 | -0.63 | 14.35 | 2.61 | 2.52 | 8.99 | 2.370 | 0.993 | 9.06 | 29.6 |
| 1.0 | 1.15 | 0.63 | 12.65 | 2.50 | 2.48 | 12.56 | 2.488 | 1.175 | 11.91 | 24.3 |
| 1.1 | 1.83 | 1.47 | 8.76 | 2.45 | 2.56 | 15.32 | 2.439 | 1.389 | 15.49 | 23.7 |
| 1.2 | 2.32 | 1.98 | 3.58 | 2.42 | 2.63 | 15.60 | 2.235 | 1.539 | 18.72 | 24.3 |
| 1.3 | 2.69 | 2.33 | -0.80 | 2.39 | 2.61 | 13.00 | 1.946 | 1.542 | 20.32 | 24.8 |
| 1.4 | 2.99 | 2.65 | -2.73 | 2.35 | 2.54 | 8.99 | 1.687 | 1.371 | 19.45 | 24.9 |
| 1.5 | 3.28 | 2.98 | -2.35 | 2.32 | 2.52 | 5.54 | 1.582 | 1.094 | 16.64 | 23.9 |
| 1.6 | 3.56 | 3.26 | -0.97 | 2.38 | 2.62 | 3.55 | 1.644 | 0.867 | 14.06 | 20.8 |
| 1.7 | 3.75 | 3.39 | 0.36 | 2.52 | 2.78 | 2.72 | 1.754 | 0.761 | 13.11 | 16.9 |
| 1.8 | 3.84 | 3.39 | 1.31 | 2.66 | 2.87 | 2.45 | 1.836 | 0.725 | 13.22 | 15.1 |
| 1.9 | 3.86 | 3.37 | 1.95 | 2.77 | 2.86 | 2.40 | 1.888 | 0.709 | 13.65 | 14.8 |
| 2.0 | 3.87 | 3.41 | 2.39 | 2.83 | 2.80 | 2.44 | 1.926 | 0.698 | 14.15 | 14.9 |
| 2.1 | 3.89 | 3.52 | 2.69 | 2.87 | 2.77 | 2.52 | 1.961 | 0.694 | 14.76 | 15.2 |
| 2.2 | 3.91 | 3.62 | 2.89 | 2.91 | 2.81 | 2.61 | 1.990 | 0.698 | 15.56 | 15.6 |
| 2.3 | 3.95 | 3.68 | 3.03 | 2.97 | 2.88 | 2.69 | 2.013 | 0.707 | 16.47 | 15.9 |
| 2.4 | 4.00 | 3.72 | 3.12 | 3.03 | 2.92 | 2.77 | 2.032 | 0.715 | 17.40 | 16.3 |
| 2.5 | 4.07 | 3.81 | 3.20 | 3.14 | 2.94 | 2.84 | 2.054 | 0.724 | 18.35 | 16.6 |
| 2.6 | 4.14 | 3.96 | 3.29 | 3.30 | 3.05 | 2.92 | 2.084 | 0.741 | 19.53 | 17.1 |
| 2.7 | 4.16 | 4.07 | 3.38 | 3.55 | 3.28 | 3.04 | 2.116 | 0.778 | 21.28 | 17.9 |
| 2.8 | 4.07 | 4.06 | 3.43 | 3.84 | 3.58 | 3.22 | 2.132 | 0.832 | 23.61 | 18.8 |
| 2.9 | 3.86 | 3.95 | 3.42 | 4.08 | 3.85 | 3.45 | 2.129 | 0.890 | 26.15 | 19.5 |
| 3.0 | 3.63 | 3.79 | 3.33 | 4.21 | 4.08 | 3.68 | 2.114 | 0.943 | 28.69 | 20.1 |
| 3.1 | 3.42 | 3.58 | 3.16 | 4.31 | 4.28 | 3.91 | 2.092 | 0.995 | 31.28 | 20.7 |
| 3.2 | 3.22 | 3.32 | 2.89 | 4.43 | 4.44 | 4.08 | 2.060 | 1.048 | 34.00 | 21.2 |
| 3.3 | 2.96 | 3.03 | 2.56 | 4.56 | 4.55 | 4.15 | 2.014 | 1.097 | 36.71 | 21.7 |
| 3.4 | 2.62 | 2.73 | 2.26 | 4.61 | 4.59 | 4.12 | 1.956 | 1.135 | 39.12 | 22.0 |
| 3.5 | 2.28 | 2.44 | 2.01 | 4.56 | 4.58 | 4.02 | 1.894 | 1.158 | 41.09 | 22.0 |
| 3.6 | 1.99 | 2.17 | 1.81 | 4.42 | 4.54 | 3.90 | 1.833 | 1.169 | 42.66 | 21.9 |
| 3.7 | 1.79 | 1.90 | 1.63 | 4.24 | 4.46 | 3.78 | 1.774 | 1.172 | 43.96 | 21.7 |
| 3.8 | 1.64 | 1.64 | 1.48 | 4.07 | 4.32 | 3.62 | 1.717 | 1.167 | 44.95 | 21.4 |
| 3.9 | 1.53 | 1.43 | 1.37 | 3.92 | 4.12 | 3.45 | 1.664 | 1.151 | 45.49 | 20.9 |
| 4.0 | 1.43 | 1.32 | 1.32 | 3.78 | 3.90 | 3.29 | 1.621 | 1.127 | 45.70 | 20.3 |
| 4.1 | 1.37 | 1.28 | 1.29 | 3.64 | 3.72 | 3.15 | 1.590 | 1.102 | 45.78 | 19.7 |
| 4.2 | 1.33 | 1.27 | 1.29 | 3.51 | 3.59 | 3.02 | 1.567 | 1.077 | 45.84 | 19.1 |
| 4.3 | 1.32 | 1.27 | 1.32 | 3.42 | 3.51 | 2.92 | 1.555 | 1.056 | 46.02 | 18.6 |
| 4.4 | 1.32 | 1.24 | 1.37 | 3.35 | 3.48 | 2.88 | 1.549 | 1.044 | 46.56 | 18.3 |
| 4.5 | 1.33 | 1.17 | 1.39 | 3.32 | 3.46 | 2.89 | 1.545 | 1.043 | 47.57 | 18.3 |
| 4.6 | 1.33 | 1.09 | 1.35 | 3.34 | 3.42 | 2.92 | 1.536 | 1.050 | 48.97 | 18.5 |
| 4.7 | 1.27 | 1.00 | 1.27 | 3.40 | 3.36 | 2.93 | 1.520 | 1.063 | 50.61 | 18.7 |
| 4.8 | 1.13 | 0.92 | 1.19 | 3.45 | 3.31 | 2.91 | 1.497 | 1.077 | 52.40 | 19.0 |
| 4.9 | 0.95 | 0.83 | 1.10 | 3.45 | 3.26 | 2.88 | 1.466 | 1.091 | 54.19 | 19.3 |
| 5.0 | 0.75 | 0.71 | 1.00 | 3.38 | 3.19 | 2.82 | 1.424 | 1.100 | 55.72 | 19.6 |
| 5.1 | 0.58 | 0.61 | 0.91 | 3.26 | 3.08 | 2.73 | 1.379 | 1.097 | 56.70 | 19.6 |
| 5.2 | 0.44 | 0.52 | 0.87 | 3.10 | 2.96 | 2.62 | 1.336 | 1.082 | 57.04 | 19.4 |
| 5.3 | 0.35 | 0.48 | 0.87 | 2.93 | 2.82 | 2.54 | 1.302 | 1.061 | 57.01 | 19.0 |
| 5.4 | 0.30 | 0.46 | 0.87 | 2.76 | 2.71 | 2.50 | 1.276 | 1.041 | 56.99 | 18.6 |
| 5.5 | 0.27 | 0.45 | 0.83 | 2.61 | 2.62 | 2.49 | 1.253 | 1.026 | 57.21 | 18.4 |
| 5.6 | 0.25 | 0.42 | 0.76 | 2.46 | 2.55 | 2.45 | 1.227 | 1.013 | 57.50 | 18.1 |
| 5.7 | 0.26 | 0.38 | 0.69 | 2.32 | 2.47 | 2.37 | 1.198 | 0.996 | 57.51 | 17.8 |
| 5.8 | 0.29 | 0.33 | 0.66 | 2.19 | 2.38 | 2.26 | 1.172 | 0.972 | 57.16 | 17.3 |
| 5.9 | 0.33 | 0.29 | 0.66 | 2.09 | 2.27 | 2.17 | 1.151 | 0.947 | 56.63 | 16.7 |
| 6.0 | 0.36 | 0.27 | 0.67 | 2.02 | 2.15 | 2.12 | 1.134 | 0.923 | 56.13 | 16.2 |
| 6.1 | 0.39 | 0.28 | 0.67 | 1.95 | 2.02 | 2.07 | 1.118 | 0.899 | 55.56 | 15.6 |
| 6.2 | 0.41 | 0.31 | 0.66 | 1.88 | 1.89 | 2.01 | 1.105 | 0.872 | 54.80 | 15.0 |
| 6.3 | 0.43 | 0.38 | 0.67 | 1.81 | 1.80 | 1.96 | 1.098 | 0.845 | 53.96 | 14.2 |
| 6.4 | 0.46 | 0.44 | 0.69 | 1.74 | 1.74 | 1.92 | 1.096 | 0.821 | 53.23 | 13.5 |
| 6.5 | 0.50 | 0.50 | 0.70 | 1.68 | 1.69 | 1.90 | 1.099 | 0.801 | 52.74 | 13.0 |
| 6.6 | 0.55 | 0.55 | 0.69 | 1.64 | 1.67 | 1.89 | 1.102 | 0.786 | 52.58 | 12.5 |
| 6.7 | 0.59 | 0.60 | 0.67 | 1.61 | 1.66 | 1.88 | 1.105 | 0.776 | 52.71 | 12.2 |
| 6.8 | 0.62 | 0.62 | 0.65 | 1.60 | 1.65 | 1.85 | 1.106 | 0.770 | 53.05 | 12.0 |
| 6.9 | 0.64 | 0.63 | 0.63 | 1.59 | 1.65 | 1.83 | 1.104 | 0.765 | 53.51 | 11.9 |
| 7.0 | 0.65 | 0.64 | 0.60 | 1.58 | 1.64 | 1.81 | 1.100 | 0.762 | 54.05 | 11.8 |
| 7.1 | 0.65 | 0.65 | 0.56 | 1.55 | 1.64 | 1.80 | 1.094 | 0.759 | 54.64 | 11.8 |
| 7.2 | 0.67 | 0.65 | 0.51 | 1.53 | 1.64 | 1.76 | 1.085 | 0.756 | 55.17 | 11.8 |
| 7.3 | 0.69 | 0.62 | 0.46 | 1.51 | 1.64 | 1.70 | 1.075 | 0.751 | 55.58 | 11.7 |
| 7.4 | 0.71 | 0.60 | 0.42 | 1.50 | 1.61 | 1.63 | 1.063 | 0.744 | 55.83 | 11.7 |
| 7.5 | 0.72 | 0.58 | 0.41 | 1.51 | 1.58 | 1.56 | 1.053 | 0.735 | 55.88 | 11.5 |
| 7.6 | 0.72 | 0.58 | 0.40 | 1.52 | 1.55 | 1.49 | 1.045 | 0.725 | 55.88 | 11.3 |
| 7.7 | 0.71 | 0.58 | 0.40 | 1.52 | 1.53 | 1.42 | 1.038 | 0.717 | 55.97 | 11.2 |
| 7.8 | 0.70 | 0.57 | 0.41 | 1.52 | 1.51 | 1.35 | 1.031 | 0.709 | 56.07 | 11.0 |
| 7.9 | 0.68 | 0.56 | 0.43 | 1.53 | 1.49 | 1.29 | 1.024 | 0.701 | 56.16 | 10.8 |
| 8.0 | 0.66 | 0.56 | 0.45 | 1.54 | 1.48 | 1.24 | 1.020 | 0.696 | 56.47 | 10.7 |
| 8.1 | 0.60 | 0.54 | 0.48 | 1.55 | 1.49 | 1.20 | 1.013 | 0.697 | 57.18 | 10.7 |
| 8.2 | 0.53 | 0.48 | 0.51 | 1.52 | 1.48 | 1.18 | 0.997 | 0.697 | 57.94 | 10.9 |
| 8.3 | 0.48 | 0.43 | 0.52 | 1.46 | 1.43 | 1.16 | 0.976 | 0.691 | 58.14 | 10.9 |
| 8.4 | 0.45 | 0.40 | 0.52 | 1.39 | 1.36 | 1.14 | 0.957 | 0.677 | 57.63 | 10.7 |
| 8.5 | 0.45 | 0.40 | 0.52 | 1.33 | 1.29 | 1.11 | 0.942 | 0.659 | 56.75 | 10.4 |
| 8.6 | 0.45 | 0.40 | 0.52 | 1.28 | 1.24 | 1.07 | 0.933 | 0.641 | 55.85 | 10.0 |
| 8.7 | 0.45 | 0.41 | 0.54 | 1.24 | 1.20 | 1.03 | 0.925 | 0.624 | 55.04 | 9.7 |
| 8.8 | 0.45 | 0.41 | 0.55 | 1.20 | 1.16 | 0.99 | 0.917 | 0.608 | 54.25 | 9.3 |
| 8.9 | 0.45 | 0.42 | 0.57 | 1.15 | 1.11 | 0.97 | 0.910 | 0.591 | 53.33 | 9.0 |
| 9.0 | 0.46 | 0.42 | 0.59 | 1.10 | 1.07 | 0.94 | 0.906 | 0.573 | 52.27 | 8.6 |
| 9.1 | 0.48 | 0.44 | 0.61 | 1.07 | 1.03 | 0.92 | 0.905 | 0.556 | 51.24 | 8.1 |
| 9.2 | 0.50 | 0.46 | 0.63 | 1.04 | 1.00 | 0.90 | 0.906 | 0.541 | 50.46 | 7.7 |
| 9.3 | 0.51 | 0.47 | 0.65 | 1.02 | 0.97 | 0.89 | 0.908 | 0.530 | 50.00 | 7.5 |
| 9.4 | 0.51 | 0.48 | 0.66 | 1.01 | 0.95 | 0.88 | 0.907 | 0.522 | 49.73 | 7.3 |
| 9.5 | 0.51 | 0.48 | 0.67 | 0.98 | 0.92 | 0.88 | 0.903 | 0.513 | 49.43 | 7.1 |
| 9.6 | 0.51 | 0.48 | 0.67 | 0.96 | 0.89 | 0.86 | 0.898 | 0.503 | 48.97 | 6.9 |
| 9.7 | 0.51 | 0.49 | 0.67 | 0.94 | 0.86 | 0.84 | 0.893 | 0.491 | 48.30 | 6.7 |
| 9.8 | 0.50 | 0.50 | 0.68 | 0.91 | 0.82 | 0.81 | 0.889 | 0.478 | 47.50 | 6.4 |
| 9.9 | 0.49 | 0.52 | 0.69 | 0.88 | 0.79 | 0.79 | 0.886 | 0.465 | 46.62 | 6.2 |
| 10.0 | 0.49 | 0.54 | 0.70 | 0.83 | 0.77 | 0.78 | 0.883 | 0.450 | 45.61 | 5.9 |
| 10.1 | 0.50 | 0.55 | 0.71 | 0.78 | 0.74 | 0.77 | 0.882 | 0.434 | 44.38 | 5.5 |
| 10.2 | 0.52 | 0.57 | 0.72 | 0.74 | 0.72 | 0.75 | 0.884 | 0.417 | 43.14 | 5.1 |
| 10.5 | 0.60 | 0.63 | 0.77 | 0.68 | 0.67 | 0.74 | 0.901 | 0.387 | 41.14 | 4.3 |
| 11.0 | 0.65 | 0.68 | 0.71 | 0.55 | 0.56 | 0.62 | 0.886 | 0.325 | 36.28 | 3.3 |
| 11.5 | 0.76 | 0.77 | 0.82 | 0.46 | 0.48 | 0.52 | 0.924 | 0.264 | 30.81 | 2.0 |
| 12.0 | 0.87 | 0.87 | 0.90 | 0.41 | 0.42 | 0.46 | 0.963 | 0.224 | 27.24 | 1.3 |
| 12.5 | 0.97 | 0.97 | 0.99 | 0.37 | 0.38 | 0.40 | 1.007 | 0.190 | 24.12 | 0.9 |
| 13.0 | 1.11 | 1.10 | 1.11 | 0.35 | 0.36 | 0.39 | 1.066 | 0.173 | 22.73 | 0.8 |
| 13.5 | 1.22 | 1.20 | 1.19 | 0.44 | 0.41 | 0.44 | 1.113 | 0.193 | 26.38 | 1.1 |
| 14.0 | 1.28 | 1.28 | 1.24 | 0.47 | 0.45 | 0.48 | 1.143 | 0.204 | 28.95 | 1.3 |
| 14.5 | 1.33 | 1.35 | 1.34 | 0.54 | 0.54 | 0.49 | 1.179 | 0.222 | 32.61 | 1.7 |
| 15.0 | 1.36 | 1.36 | 1.36 | 0.68 | 0.69 | 0.55 | 1.198 | 0.268 | 40.69 | 2.3 |
| 15.5 | 1.31 | 1.27 | 1.41 | 0.72 | 0.74 | 0.66 | 1.191 | 0.297 | 46.59 | 2.6 |
| 16.0 | 1.28 | 1.28 | 1.36 | 0.73 | 0.70 | 0.78 | 1.184 | 0.310 | 50.33 | 2.7 |
| 16.5 | 1.29 | 1.30 | 1.30 | 0.76 | 0.78 | 0.79 | 1.185 | 0.328 | 54.85 | 2.9 |
| 17.0 | 1.21 | 1.24 | 1.26 | 0.83 | 0.85 | 0.77 | 1.167 | 0.350 | 60.37 | 3.1 |
| 17.5 | 1.22 | 1.23 | 1.32 | 0.78 | 0.79 | 0.76 | 1.168 | 0.332 | 58.90 | 2.9 |
| 18.0 | 1.29 | 1.27 | 1.36 | 0.78 | 0.82 | 0.86 | 1.193 | 0.343 | 62.63 | 3.2 |
| 18.5 | 1.35 | 1.31 | 1.33 | 0.89 | 0.89 | 0.92 | 1.211 | 0.373 | 69.93 | 3.7 |
| 19.0 | 1.34 | 1.34 | 1.35 | 1.01 | 1.02 | 1.05 | 1.231 | 0.417 | 80.29 | 4.4 |
| 19.5 | 1.22 | 1.26 | 1.24 | 1.23 | 1.25 | 1.21 | 1.222 | 0.503 | 99.50 | 5.8 |
| 20.0 | 1.01 | 0.95 | 1.08 | 1.33 | 1.37 | 1.34 | 1.162 | 0.579 | 117.42 | 7.2 |
| 20.5 | 0.79 | 0.77 | 0.79 | 1.28 | 1.21 | 1.26 | 1.063 | 0.587 | 122.07 | 7.6 |

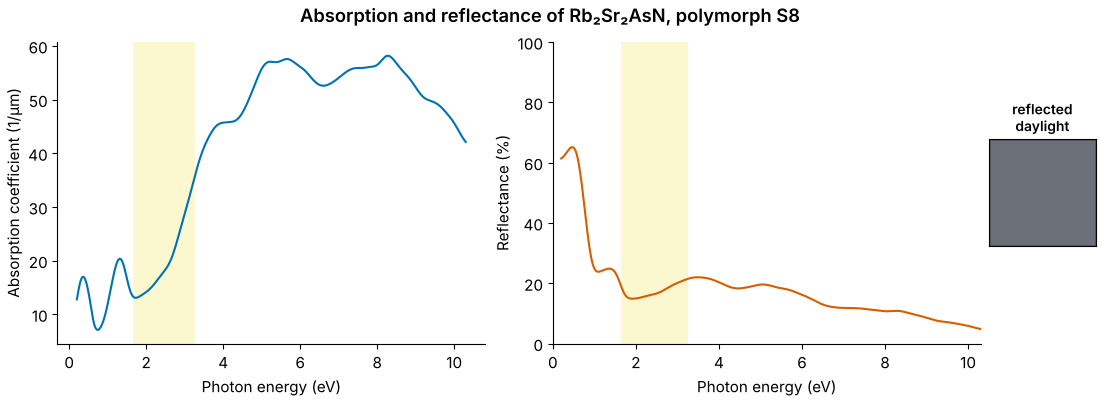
The absorption coefficient of the mean permittivity (left), and the reflectance face on as a mean over polarisations, smoothed by 0.05 eV (middle). Yellow marks the visible range. The square is the colour of reflected daylight.

Reflected daylight has the CIELAB coordinates L* 47, a* 1, b* -5, which is grey.

These are the most prominent peaks of the mean ε₂ between bands below 10 eV, after smoothing by 0.1 eV.

| Energy (eV) | ε₂ |
| --- | --- |
| 1.16 | 6.41 |
| 3.38 | 4.40 |

#### Energy loss and films

A fast electron loses energy in proportion to −Im(1/ε), which peaks at a plasmon, where ε₁ passes through zero. A peak at which ε₁ stays far from zero comes from transitions between bands, and the main plasmon can lie above the range shown. Local fields, which are left out, move such peaks.

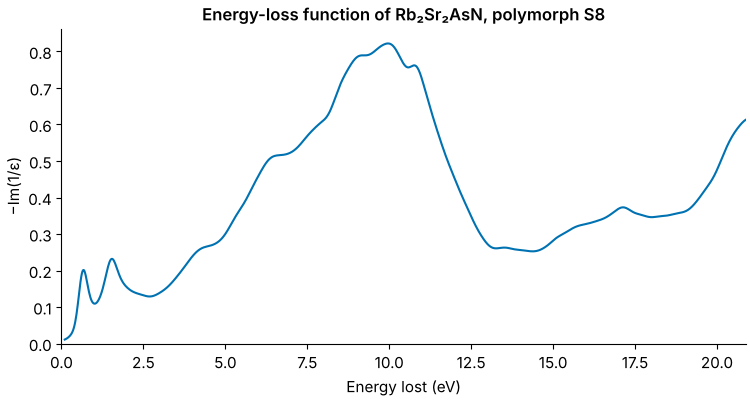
The loss function of the mean permittivity, as fast electrons would see it at small angles, smoothed by 0.1 eV.

| Peak (eV) | −Im(1/ε) | ε₁ there | ε₂ there |
| --- | --- | --- | --- |
| 0.68 | 0.20 | 1.18 | 3.36 |
| 1.54 | 0.23 | 1.56 | 3.15 |
| 9.96 | 0.82 | 0.57 | 0.81 |

A free-standing film of thickness d passes the share |(1 − r²) e^(iδ) / (1 − r² e^(2iδ))|² of the light, with r = (√ε − 1)/(√ε + 1) and δ = 2π √ε d/λ. The table gives it in %, for the mean permittivity.

| Wavelength (nm) | 5 nm | 20 nm | 50 nm |
| --- | --- | --- | --- |
| 193 | 76.0 | 37.2 | 8.3 |
| 248 | 69.6 | 29.9 | 6.4 |
| 355 | 70.0 | 31.9 | 10.6 |
| 405 | 74.0 | 37.0 | 16.1 |
| 486 | 82.5 | 50.0 | 26.7 |
| 589 | 86.6 | 58.7 | 33.7 |
| 656 | 88.2 | 62.4 | 37.1 |
| 1064 | 82.2 | 50.1 | 24.5 |
| 1550 | 92.6 | 74.4 | 50.9 |
| 2500 | 93.1 | 74.2 | 46.7 |

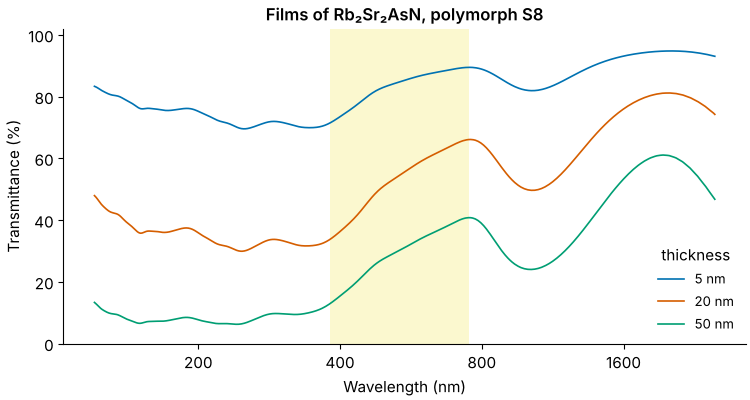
The transmittance of free-standing films of fine grains. Yellow marks the visible range.

#### Error bars

Each value was found again on each mesh alone. Its error bar is their standard deviation. The meshes are close to each other, and all have the same count along a₂ and a₃, so that covers only part of the sampling's error, and not the smearing, the functional or the assumed damping. Every mesh has the carriers' plasma energies, whose own error is left out.

|  | Value | 2×2×2 | 3×2×2 | 4×2×2 | ± |
| --- | --- | --- | --- | --- | --- |
| Plasma edge along x, where ε₁ first rises through zero (eV) | 0.89 | 1.00 | 0.71 | 0.91 | 0.15 |
| Plasma edge along y, where ε₁ first rises through zero (eV) | 0.95 | 1.01 | 0.89 | 0.94 | 0.06 |
| Reflectance at 193 nm (%) | 13.4 | 13.9 | 12.9 | 13.4 | 0.5 |
| Reflectance at 450 nm (%) | 18.4 | 18.5 | 18.4 | 18.2 | 0.2 |
| Reflectance at 589 nm (%) | 15.2 | 15.1 | 15.4 | 15.2 | 0.2 |
| Reflectance at 1550 nm (%) | 40.6 | 47.3 | 32.0 | 44.8 | 8.2 |

#### Limits

n, k, α, the loss function and the films use the plain mean of ε, which is rough wherever ε₁ has unlike signs along the axes.





Further known sources of error: the limited number of empty bands.

## Fermi surface and conduction of Rb2Sr2AsN (S8)

The bands are VASP's, in r²SCAN, with a Hubbard U where the polymorph has one.

The values are those of state S8, which stands for the polymorph.

The cell, in Å, is the one relaxed in r²SCAN+rVV10, with 48 atoms. Tensors are in its Cartesian frame.

```
    7.5254     0.0142    -0.0027
   -0.2646    14.8937     0.0066
   -2.2692    -1.3212    17.1348
```

The density was found in r²SCAN without spin polarisation or U, in VASP, with plane waves to 500 eV on a 5×3×2 mesh. The levels were then calculated on a 10×6×4 mesh, at 124 distinct points, and BoltzTraP2's Fourier series carried them to a 75×33×33 one. All that took 15674 s on 60 CPUs (AMD EPYC). These are the levels of the 8 bands that come nearest to the Fermi level, in eV from VASP's value of it, at the 120 points where one is nearest.

| k | Band 229 | Band 230 | Band 231 | Band 232 | Band 233 | Band 234 | Band 235 | Band 236 |
| --- | --- | --- | --- | --- | --- | --- | --- | --- |
| (0.1, 0, 0.25) | −0.510 | −0.487 | −0.466 | −0.342 | −0.006 | 0.614 | 0.759 | 0.861 |
| (0, 0.167, 0.25) | −0.528 | −0.506 | −0.463 | −0.244 | −0.007 | 0.550 | 0.764 | 0.858 |
| (0, −0.167, 0.25) | −0.529 | −0.506 | −0.466 | −0.229 | 0.007 | 0.557 | 0.752 | 0.852 |
| (0.1, 0.167, 0.5) | −0.539 | −0.505 | −0.469 | −0.210 | −0.007 | 0.559 | 0.711 | 0.803 |
| (−0.1, 0.167, 0.5) | −0.528 | −0.499 | −0.475 | −0.211 | −0.008 | 0.554 | 0.714 | 0.809 |
| (0.4, 0.5, 0) | −0.507 | −0.475 | −0.458 | −0.149 | −0.011 | 0.475 | 0.603 | 0.666 |
| (−0.1, −0.333, 0.25) | −0.545 | −0.502 | −0.475 | −0.012 | 0.166 | 0.448 | 0.560 | 0.742 |
| (−0.4, 0.5, 0.25) | −0.510 | −0.478 | −0.450 | −0.152 | −0.013 | 0.475 | 0.603 | 0.674 |
| (0.1, −0.333, 0.25) | −0.540 | −0.499 | −0.478 | −0.016 | 0.151 | 0.436 | 0.567 | 0.757 |
| (0.5, 0, 0) | −0.502 | −0.465 | −0.388 | −0.018 | 0.108 | 0.133 | 0.150 | 0.652 |
| (0.1, 0.333, 0.5) | −0.551 | −0.504 | −0.475 | −0.019 | 0.121 | 0.418 | 0.571 | 0.738 |
| (−0.1, 0.333, 0.5) | −0.548 | −0.501 | −0.479 | −0.019 | 0.120 | 0.410 | 0.578 | 0.750 |
| (0.1, 0.333, 0) | −0.535 | −0.502 | −0.472 | −0.020 | 0.182 | 0.469 | 0.566 | 0.749 |
| (0.1, 0.333, 0.25) | −0.539 | −0.504 | −0.473 | −0.022 | 0.132 | 0.438 | 0.572 | 0.743 |
| (0.4, 0.5, 0.25) | −0.505 | −0.485 | −0.454 | −0.149 | −0.022 | 0.471 | 0.607 | 0.666 |
| (0.5, 0, 0.25) | −0.505 | −0.467 | −0.393 | −0.023 | 0.109 | 0.136 | 0.151 | 0.656 |
| (0.4, 0.5, 0.5) | −0.509 | −0.486 | −0.448 | −0.152 | −0.023 | 0.471 | 0.607 | 0.673 |
| (−0.1, 0.333, 0) | −0.538 | −0.496 | −0.477 | −0.024 | 0.183 | 0.474 | 0.573 | 0.760 |
| (−0.1, 0, 0.25) | −0.502 | −0.496 | −0.460 | −0.343 | 0.024 | 0.611 | 0.758 | 0.857 |
| (−0.1, 0.333, 0.25) | −0.544 | −0.498 | −0.478 | −0.024 | 0.148 | 0.446 | 0.580 | 0.751 |
| (0.1, 0.167, 0.25) | −0.528 | −0.506 | −0.467 | −0.225 | 0.027 | 0.566 | 0.724 | 0.799 |
| (0.5, 0, 0.5) | −0.508 | −0.469 | −0.398 | −0.029 | 0.109 | 0.137 | 0.153 | 0.661 |
| (0.4, −0.333, 0.25) | −0.505 | −0.478 | −0.417 | −0.176 | 0.030 | 0.310 | 0.535 | 0.780 |
| (−0.4, 0.333, 0.5) | −0.506 | −0.478 | −0.416 | −0.181 | 0.030 | 0.310 | 0.535 | 0.779 |
| (−0.4, 0.333, 0) | −0.502 | −0.473 | −0.418 | −0.170 | 0.036 | 0.307 | 0.543 | 0.782 |
| (−0.2, 0.333, 0) | −0.544 | −0.502 | −0.476 | 0.036 | 0.261 | 0.437 | 0.563 | 0.623 |
| (−0.4, 0.333, 0.25) | −0.503 | −0.473 | −0.417 | −0.175 | 0.036 | 0.307 | 0.544 | 0.781 |
| (0, −0.333, 0.25) | −0.537 | −0.508 | −0.473 | −0.036 | 0.126 | 0.412 | 0.541 | 0.857 |
| (−0.2, 0.333, 0.25) | −0.547 | −0.504 | −0.477 | 0.037 | 0.244 | 0.435 | 0.552 | 0.622 |
| (0.5, 0.167, 0) | −0.502 | −0.467 | −0.378 | −0.122 | −0.038 | 0.259 | 0.344 | 0.662 |
| (0.5, −0.167, 0.25) | −0.503 | −0.470 | −0.382 | −0.124 | −0.038 | 0.258 | 0.344 | 0.668 |
| (0.5, 0.167, 0.5) | −0.506 | −0.472 | −0.387 | −0.130 | −0.038 | 0.260 | 0.346 | 0.674 |
| (0.5, 0.167, 0.25) | −0.505 | −0.469 | −0.383 | −0.128 | −0.039 | 0.261 | 0.346 | 0.666 |
| (0.1, −0.167, 0.25) | −0.524 | −0.499 | −0.474 | −0.214 | 0.041 | 0.571 | 0.722 | 0.799 |
| (0, 0, 0) | −0.525 | −0.499 | −0.459 | −0.363 | 0.043 | 0.608 | 0.841 | 0.856 |
| (0, 0.333, 0) | −0.531 | −0.504 | −0.471 | −0.043 | 0.155 | 0.446 | 0.547 | 0.847 |
| (0.2, −0.333, 0.25) | −0.543 | −0.504 | −0.476 | 0.043 | 0.236 | 0.431 | 0.540 | 0.610 |
| (−0.2, 0.333, 0.5) | −0.547 | −0.505 | −0.477 | 0.043 | 0.220 | 0.428 | 0.527 | 0.611 |
| (0, 0, 0.25) | −0.515 | −0.499 | −0.458 | −0.354 | −0.044 | 0.619 | 0.837 | 0.854 |
| (0, 0.333, 0.25) | −0.536 | −0.508 | −0.472 | −0.045 | 0.106 | 0.411 | 0.553 | 0.856 |
| (0, 0.333, 0.5) | −0.545 | −0.512 | −0.473 | −0.045 | 0.084 | 0.379 | 0.553 | 0.861 |
| (0.2, 0.333, 0.25) | −0.544 | −0.498 | −0.476 | 0.046 | 0.220 | 0.418 | 0.542 | 0.632 |
| (0.4, 0.333, 0.5) | −0.504 | −0.484 | −0.407 | −0.178 | 0.046 | 0.341 | 0.542 | 0.726 |
| (0.2, 0.333, 0) | −0.546 | −0.497 | −0.476 | 0.047 | 0.259 | 0.425 | 0.559 | 0.631 |
| (0.4, 0.333, 0.25) | −0.502 | −0.478 | −0.419 | −0.179 | 0.050 | 0.340 | 0.531 | 0.728 |
| (0.2, 0.333, 0.5) | −0.550 | −0.497 | −0.477 | 0.050 | 0.219 | 0.418 | 0.536 | 0.626 |
| (−0.2, −0.333, 0.25) | −0.554 | −0.496 | −0.478 | 0.052 | 0.257 | 0.425 | 0.554 | 0.624 |
| (−0.4, −0.333, 0.25) | −0.507 | −0.478 | −0.407 | −0.174 | 0.053 | 0.338 | 0.553 | 0.726 |
| (−0.1, 0.167, 0.25) | −0.527 | −0.498 | −0.472 | −0.226 | 0.054 | 0.570 | 0.725 | 0.803 |
| (0.4, 0, 0.5) | −0.504 | −0.472 | −0.272 | −0.143 | −0.054 | 0.298 | 0.387 | 0.493 |
| (0.1, 0, 0.5) | −0.506 | −0.486 | −0.456 | −0.333 | −0.055 | 0.608 | 0.758 | 0.848 |
| (−0.4, 0, 0.25) | −0.503 | −0.470 | −0.262 | −0.137 | −0.057 | 0.302 | 0.387 | 0.512 |
| (0.4, 0.333, 0) | −0.505 | −0.472 | −0.420 | −0.175 | 0.058 | 0.337 | 0.542 | 0.728 |
| (0.4, 0, 0.25) | −0.502 | −0.470 | −0.275 | −0.141 | −0.058 | 0.300 | 0.386 | 0.485 |
| (0.3, 0, 0.5) | −0.501 | −0.481 | −0.329 | −0.208 | 0.060 | 0.279 | 0.587 | 0.669 |
| (0.4, 0, 0) | −0.500 | −0.468 | −0.266 | −0.136 | −0.061 | 0.305 | 0.386 | 0.503 |
| (0.3, 0, 0.25) | −0.499 | −0.476 | −0.339 | −0.214 | 0.062 | 0.278 | 0.591 | 0.670 |
| (0.3, 0.167, 0.5) | −0.503 | −0.487 | −0.420 | −0.063 | 0.080 | 0.299 | 0.486 | 0.769 |
| (0, 0.167, 0.5) | −0.536 | −0.510 | −0.466 | −0.229 | −0.065 | 0.537 | 0.764 | 0.864 |
| (−0.3, −0.167, 0.25) | −0.505 | −0.483 | −0.423 | −0.066 | 0.086 | 0.338 | 0.490 | 0.768 |
| (−0.1, −0.167, 0.25) | −0.539 | −0.504 | −0.469 | −0.212 | 0.066 | 0.575 | 0.717 | 0.790 |
| (0.3, 0.167, 0.25) | −0.498 | −0.481 | −0.437 | −0.068 | 0.080 | 0.294 | 0.489 | 0.767 |
| (−0.3, 0, 0.25) | −0.502 | −0.479 | −0.327 | −0.216 | 0.069 | 0.319 | 0.592 | 0.669 |
| (0.3, 0, 0) | −0.499 | −0.474 | −0.337 | −0.223 | 0.071 | 0.318 | 0.596 | 0.671 |
| (0.3, 0.167, 0) | −0.500 | −0.475 | −0.442 | −0.071 | 0.087 | 0.333 | 0.493 | 0.768 |
| (0.3, 0.333, 0.25) | −0.530 | −0.500 | −0.472 | 0.072 | 0.195 | 0.335 | 0.378 | 0.663 |
| (0.3, 0.333, 0.5) | −0.533 | −0.496 | −0.469 | 0.072 | 0.194 | 0.338 | 0.383 | 0.667 |
| (0, 0.167, 0) | −0.525 | −0.502 | −0.464 | −0.246 | 0.074 | 0.569 | 0.750 | 0.837 |
| (−0.3, 0.333, 0.5) | −0.541 | −0.507 | −0.473 | 0.074 | 0.182 | 0.314 | 0.377 | 0.669 |
| (−0.4, 0.167, 0) | −0.501 | −0.469 | −0.318 | −0.188 | 0.075 | 0.170 | 0.502 | 0.584 |
| (0.4, −0.167, 0.25) | −0.503 | −0.472 | −0.318 | −0.198 | 0.075 | 0.169 | 0.487 | 0.580 |
| (−0.4, 0.167, 0.25) | −0.503 | −0.471 | −0.315 | −0.192 | 0.076 | 0.169 | 0.505 | 0.586 |
| (−0.4, 0.167, 0.5) | −0.505 | −0.473 | −0.316 | −0.201 | 0.076 | 0.168 | 0.490 | 0.583 |
| (−0.3, 0.167, 0.5) | −0.506 | −0.481 | −0.437 | −0.076 | 0.081 | 0.300 | 0.449 | 0.779 |
| (0.3, 0.333, 0) | −0.542 | −0.498 | −0.473 | 0.078 | 0.193 | 0.349 | 0.394 | 0.673 |
| (−0.3, 0.333, 0.25) | −0.537 | −0.505 | −0.475 | 0.078 | 0.179 | 0.323 | 0.389 | 0.686 |
| (0.3, −0.333, 0.25) | −0.537 | −0.507 | −0.471 | 0.078 | 0.180 | 0.315 | 0.383 | 0.673 |
| (0.1, 0, 0) | −0.510 | −0.496 | −0.466 | −0.353 | 0.079 | 0.615 | 0.759 | 0.869 |
| (−0.3, −0.333, 0.25) | −0.542 | −0.494 | −0.471 | 0.079 | 0.193 | 0.349 | 0.402 | 0.678 |
| (0.3, −0.167, 0.25) | −0.505 | −0.478 | −0.447 | −0.079 | 0.084 | 0.303 | 0.453 | 0.786 |
| (−0.3, 0.333, 0) | −0.537 | −0.505 | −0.473 | 0.081 | 0.177 | 0.325 | 0.396 | 0.691 |
| (−0.3, 0.167, 0.25) | −0.506 | −0.478 | −0.438 | −0.081 | 0.087 | 0.332 | 0.453 | 0.786 |
| (0, 0.5, 0.5) | −0.544 | −0.512 | −0.477 | 0.082 | 0.250 | 0.306 | 0.308 | 0.884 |
| (−0.3, 0.167, 0) | −0.505 | −0.474 | −0.448 | −0.084 | 0.091 | 0.335 | 0.456 | 0.793 |
| (0, 0.5, 0.25) | −0.537 | −0.507 | −0.476 | 0.094 | 0.264 | 0.297 | 0.350 | 0.886 |
| (0.2, 0, 0.5) | −0.498 | −0.486 | −0.417 | −0.292 | 0.097 | 0.366 | 0.756 | 0.843 |
| (0.4, 0.167, 0) | −0.501 | −0.469 | −0.326 | −0.190 | 0.104 | 0.197 | 0.489 | 0.543 |
| (−0.4, −0.167, 0.25) | −0.503 | −0.474 | −0.316 | −0.190 | 0.104 | 0.198 | 0.497 | 0.545 |
| (0, 0.5, 0) | −0.532 | −0.504 | −0.474 | 0.106 | 0.259 | 0.301 | 0.407 | 0.896 |
| (0.4, 0.167, 0.5) | −0.503 | −0.477 | −0.320 | −0.197 | 0.106 | 0.195 | 0.484 | 0.540 |
| (0.1, 0.5, 0.5) | −0.552 | −0.502 | −0.480 | 0.106 | 0.284 | 0.326 | 0.346 | 0.782 |
| (0.1, 0.167, 0) | −0.527 | −0.505 | −0.466 | −0.228 | 0.107 | 0.582 | 0.733 | 0.784 |
| (−0.1, 0.167, 0) | −0.524 | −0.498 | −0.472 | −0.229 | 0.107 | 0.588 | 0.736 | 0.792 |
| (0.4, 0.167, 0.25) | −0.501 | −0.472 | −0.329 | −0.198 | 0.107 | 0.194 | 0.475 | 0.539 |
| (0.2, 0, 0.25) | −0.498 | −0.479 | −0.433 | −0.301 | 0.115 | 0.370 | 0.758 | 0.853 |
| (0.1, 0.5, 0.25) | −0.542 | −0.501 | −0.478 | 0.115 | 0.287 | 0.319 | 0.380 | 0.784 |
| (0.3, 0.5, 0.5) | −0.544 | −0.504 | −0.474 | 0.117 | 0.257 | 0.335 | 0.468 | 0.520 |
| (0.3, 0.5, 0.25) | −0.540 | −0.507 | −0.472 | 0.119 | 0.261 | 0.335 | 0.465 | 0.513 |
| (−0.3, 0.5, 0.25) | −0.549 | −0.502 | −0.475 | 0.120 | 0.268 | 0.340 | 0.461 | 0.522 |
| (−0.1, 0.5, 0.25) | −0.546 | −0.499 | −0.480 | 0.120 | 0.288 | 0.322 | 0.397 | 0.780 |
| (0.3, 0.5, 0) | −0.546 | −0.505 | −0.473 | 0.122 | 0.272 | 0.340 | 0.459 | 0.515 |
| (0, 0, 0.5) | −0.513 | −0.495 | −0.455 | −0.345 | −0.123 | 0.620 | 0.826 | 0.851 |
| (0.1, 0.5, 0) | −0.539 | −0.498 | −0.477 | 0.128 | 0.281 | 0.324 | 0.437 | 0.785 |
| (0.2, 0.167, 0.5) | −0.515 | −0.494 | −0.470 | −0.154 | 0.128 | 0.379 | 0.676 | 0.780 |
| (−0.2, 0.167, 0.5) | −0.520 | −0.500 | −0.478 | −0.160 | 0.131 | 0.385 | 0.665 | 0.739 |
| (0.2, 0.167, 0.25) | −0.514 | −0.495 | −0.474 | −0.165 | 0.139 | 0.381 | 0.679 | 0.787 |
| (0.2, −0.167, 0.25) | −0.522 | −0.499 | −0.477 | −0.163 | 0.152 | 0.389 | 0.675 | 0.740 |
| (−0.2, 0, 0.25) | −0.499 | −0.486 | −0.421 | −0.302 | 0.157 | 0.375 | 0.749 | 0.850 |
| (−0.2, −0.167, 0.25) | −0.529 | −0.493 | −0.472 | −0.158 | 0.186 | 0.387 | 0.684 | 0.781 |
| (0.2, 0.167, 0) | −0.527 | −0.494 | −0.474 | −0.170 | 0.198 | 0.389 | 0.687 | 0.790 |
| (−0.2, 0.167, 0.25) | −0.520 | −0.501 | −0.475 | −0.172 | 0.178 | 0.392 | 0.682 | 0.744 |
| (0.2, 0.5, 0.5) | −0.556 | −0.502 | −0.477 | 0.173 | 0.356 | 0.391 | 0.456 | 0.497 |
| (0.5, 0.333, 0) | −0.503 | −0.470 | −0.346 | −0.226 | −0.174 | 0.470 | 0.568 | 0.693 |
| (0.5, −0.333, 0.25) | −0.503 | −0.475 | −0.349 | −0.229 | −0.174 | 0.468 | 0.568 | 0.702 |
| (−0.2, 0.167, 0) | −0.522 | −0.499 | −0.475 | −0.175 | 0.201 | 0.396 | 0.691 | 0.747 |
| (0.5, 0.333, 0.5) | −0.504 | −0.478 | −0.353 | −0.235 | −0.175 | 0.470 | 0.570 | 0.709 |
| (0.5, 0.333, 0.25) | −0.504 | −0.474 | −0.349 | −0.231 | −0.176 | 0.471 | 0.569 | 0.699 |
| (0.2, 0, 0) | −0.498 | −0.480 | −0.436 | −0.312 | 0.177 | 0.379 | 0.752 | 0.859 |
| (0.2, 0.5, 0.25) | −0.550 | −0.503 | −0.476 | 0.179 | 0.352 | 0.385 | 0.468 | 0.499 |
| (−0.2, 0.5, 0.25) | −0.557 | −0.500 | −0.478 | 0.186 | 0.351 | 0.396 | 0.476 | 0.515 |

For the density VASP printed:

```
       N       E                     dE             d eps       ncg     rms          rms(c)
DAV:   1    -0.798823163962E+03   -0.79882E+03   -0.17606E+01 11250   0.110E+01    0.477E+01
DAV:   2    -0.798376448435E+03    0.44672E+00   -0.61136E+00 12930   0.455E+00    0.305E+01
DAV:   3    -0.798262583141E+03    0.11387E+00   -0.21307E+00 13680   0.338E+00    0.178E+01
DAV:   4    -0.798232977912E+03    0.29605E-01   -0.50394E-01 12945   0.128E+00    0.116E+01
DAV:   5    -0.798248109697E+03   -0.15132E-01   -0.47315E-01 13770   0.126E+00    0.347E+00
DAV:   6    -0.798217230723E+03    0.30879E-01   -0.17968E-01 13530   0.825E-01    0.115E+00
DAV:   7    -0.798218921852E+03   -0.16911E-02   -0.27801E-02 12360   0.271E-01    0.496E-01
DAV:   8    -0.798219271299E+03   -0.34945E-03   -0.53073E-03 11055   0.131E-01    0.240E-01
DAV:   9    -0.798219200486E+03    0.70813E-04   -0.81222E-04  9495   0.686E-02    0.223E-01
DAV:  10    -0.798219236944E+03   -0.36458E-04   -0.31402E-04  8460   0.438E-02    0.119E-01
DAV:  11    -0.798219233908E+03    0.30357E-05   -0.11390E-04  6825   0.371E-02    0.441E-02
DAV:  12    -0.798219251406E+03   -0.17498E-04   -0.12049E-04  6120   0.259E-02    0.379E-02
DAV:  13    -0.798219255993E+03   -0.45873E-05   -0.28064E-05  5295   0.211E-02
   1 F= -.79821926E+03 E0= -.79819719E+03  d E =-.441400E-01
```

### The Fermi surface

Counting the electrons on the fine mesh at 300 K puts the Fermi level +14 meV from VASP's. The sheets are:

| Band | Share of the zone filled | States per eV and cell | Speed (10⁶ m/s) | Width (eV) |
| --- | --- | --- | --- | --- |
| 232 | 0.759 | 3.07 | 0.44 | 0.55 |
| 233 | 0.241 | 4.70 | 0.35 | 0.61 |

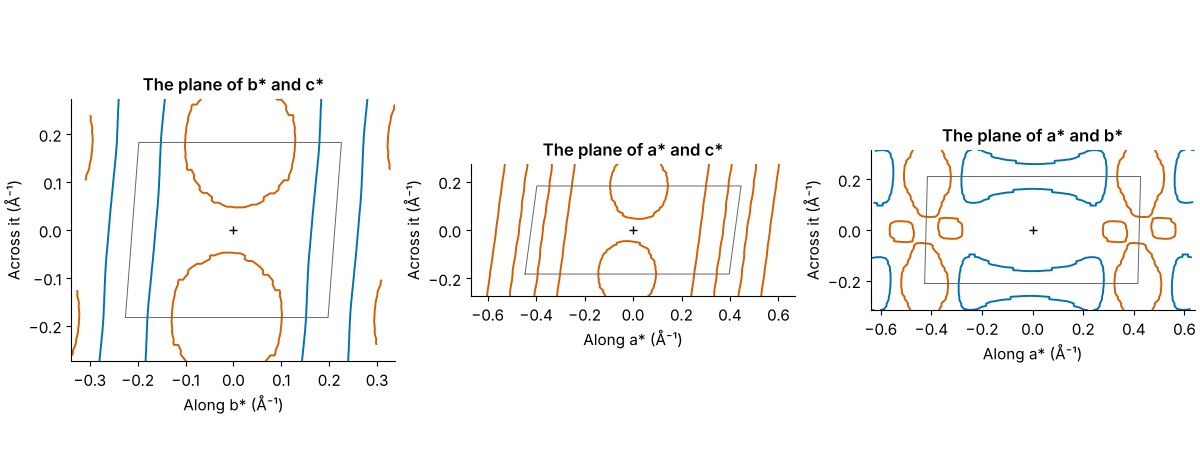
The Fermi surface of Rb2Sr2AsN (S8), cut by three planes through Γ, which the cross marks. The grey outline is one cell of the reciprocal lattice, whose a*, b* and c* lie along the Cartesian directions (0.99, 0.02, 0.13), (0.00, 1.00, 0.08) and (0.00, 0.00, 1.00). Colours tell the bands apart.

### Conduction

With one time τ between collisions, σ/τ = e² ∑ vv (−∂f/∂E) over a unit volume. At 300 K, in 10¹⁹ S/(m s), it is:

```
    4.685     0.166     0.005
    0.166     4.910     0.005
    0.005     0.005     0.230
```

Each principal value gives a plasma energy ħ√(σ/τε₀). With one free path λ instead, σ/λ is the same sum with each term over its speed. In 10¹⁴ S/m² it is:

```
    1.059     0.032     0.001
    0.032     1.231     0.002
    0.001     0.002     0.096
```

2 bands cross the Fermi level, with 0.16 states per eV and atom and a root mean square speed of 0.39×10⁶ m/s. The unscreened plasma energies along the principal axes are 0.34, 1.5 and 1.6 eV. The product of the resistivity and the free path is 130×10⁻¹⁶ Ω m², the inverse of the mean σ/λ, which is for grains side by side.

| T (K) | Fermi level (meV) | States per eV and atom | σ/τ (S/(m s)) | σ/τ on the coarser mesh | S (μV/K) | S on the coarser mesh |
| --- | --- | --- | --- | --- | --- | --- |
| 300 | +14 | 0.162 | 3.27×10¹⁹ | 1.83×10¹⁹ | +4.8 | +1.9 |
| 600 | +7 | 0.160 | 2.99×10¹⁹ | 1.67×10¹⁹ | +4.6 | +8.4 |
| 900 | +1 | 0.160 | 2.76×10¹⁹ | 1.50×10¹⁹ | −5.6 | +10.7 |

### Limits

With the bands that adjoin them, those at the Fermi level span at least 1.7 eV. A large cell folds its bands, so one band's width doesn't show that the electrons are localised. The crystal conducts over twenty times worse along (0.00, 0.00, 1.00) than across it, so band transport hardly applies that way. A mesh twice as coarse, on the same density, changes the mean σ/τ by 44%, and a Fourier series smooths the places where bands cross. Spin–orbit coupling is left out. The time between collisions wasn't calculated, since that needs the coupling to phonons, so no resistivity is predicted. One time for all carriers often gives a metal's Seebeck coefficient the wrong sign.
